# Simulated properties of SrCoCu3O4, polymorph S185

The nominal charges in SrCoCu3O4 are Sr +2, Co +3, Cu +1 and O -2. A structure search gave the polymorphs and their orderings their names. “The learned potential” is the interatomic potential of that search. Our DFT code, like VASP, is a plane-wave DFT code. r²SCAN+EpsX is a hybrid whose share of exact exchange is set by the crystal's calculated ε∞. These logs supplement a report on the compound, whose other calculations supply the inputs that aren't derived here.

S185, an ordered state, as partly relaxed in r²SCAN+rVV10 with no U, in fractional coordinates:
P1; a 6.181, b 6.453, c 6.490, α 89.1, β 88.2, γ 89.5
Sr 0.279 0.035 0.766
Sr 0.912 0.349 0.379
Co 0.384 0.209 0.220
Co 0.838 0.815 0.625
Cu 0.634 0.818 0.222
Cu 0.585 0.560 0.925
Cu 0.115 0.508 0.913
Cu 0.407 0.537 0.578
Cu 0.138 0.811 0.228
Cu 0.773 0.214 0.890
O 0.880 0.725 0.340
O 0.634 0.342 0.109
O 0.387 0.929 0.127
O 0.884 0.098 0.659
O 0.090 0.705 0.718
O 0.137 0.274 0.065
O 0.307 0.296 0.477
O 0.555 0.747 0.706
Sr has 5 or 6 O at 2.42–2.63 Å; Co has 4 O at 1.81–1.96 Å; Cu has 2 O at 1.79–1.87 Å.
By those neighbours, the Sr polyhedra share corners and edges with one another and form chains; no two Co share an anion; the Cu polyhedra share corners with one another and form isolated groups and chains. All the bonds between cations and anions together form a three-dimensional network.

A calculation below may use another cell or other axes, or relax the structure again.

## Magnetism of SrCoCu3O4, polymorph S185

These runs look for the magnetic ground state. They fix a Hubbard U, try several fillings of the open shells, and go on to compare spin orders where there are any to compare.

Starting structure, polymorph S185, from a relaxation in r²SCAN+rVV10 that didn't meet its tolerances
atoms  volume (Å³ an atom)
18     14.372

Our DFT code, linear response in r²SCAN+U, polymorph S185, in a first state, with U in = Co 4.0 eV, cell repeated 2×2×1
Crystal: 72 atoms, lattice volume = 1034.757 Å³
Co (atom 8 and its equivalents): n₀ = 7.0126, χ₀ = -0.3482 eV⁻¹, χ = -0.1234 eV⁻¹, U = 5.233 eV
Co (atom 9 and its equivalents): n₀ = 7.0169, χ₀ = -0.3984 eV⁻¹, χ = -0.1279 eV⁻¹, U = 5.308 eV

Our DFT code, linear response in r²SCAN+U, polymorph S185, in the lowest state of an earlier search, with U in = Co 5.27 eV, cell repeated 2×2×1
Crystal: 72 atoms, lattice volume = 1034.757 Å³
Co (atom 8 and its equivalents): n₀ = 7.2300, χ₀ = -0.1052 eV⁻¹, χ = -0.0622 eV⁻¹, U = 6.563 eV
Co (atom 9 and its equivalents): n₀ = 7.2184, χ₀ = -0.1052 eV⁻¹, χ = -0.0625 eV⁻¹, U = 6.490 eV

Our DFT code, linear response in r²SCAN+U, polymorph S185, in the lowest state of the search below, with U in = Co 6.53 eV, cell repeated 2×2×1
Crystal: 72 atoms, lattice volume = 1034.757 Å³
Co (atom 8 and its equivalents): n₀ = 7.2112, χ₀ = -0.0808 eV⁻¹, χ = -0.0538 eV⁻¹, U = 6.209 eV
Co (atom 9 and its equivalents): n₀ = 7.2007, χ₀ = -0.0821 eV⁻¹, χ = -0.0543 eV⁻¹, U = 6.237 eV



Occupation-matrix control in r²SCAN+U, polymorph S185, Co with 7 electrons: 12 of 12 starts converged, and the lowest 10 end within 1 meV an ion of each other
above lowest (eV an ion)  gap (eV)  moments (μB)
0.0000                    0.00      O |m| 0.01 to 0.13 Co +2.38,+2.37 Cu |m| 0.09 to 0.29

The routes to the ground state at that U, polymorph S185. Each is named for its start, which the run is free to leave. The fillings tried have the nominal charge's count of electrons, or one within an electron of it. Where none of them beat the state that the search began with, an element's lowest filling is that state's
route                          E (eV)         gap (eV)  moments (μB)
lowest of all                  -61706.71912   0.0       O -0.01,-0.02,-0.03,-0.02,-0.13,-0.06,-0.01,-0.04 Co +2.38,+2.37 Cu -0.15,-0.22,-0.20,-0.29,-0.09,-0.20
each element's lowest filling  -61706.71912   0.0       O -0.01,-0.02,-0.03,-0.02,-0.13,-0.06,-0.01,-0.04 Co +2.38,+2.37 Cu -0.15,-0.22,-0.20,-0.29,-0.09,-0.20
Our code's search              -61706.71911   0.0       O -0.01,-0.02,-0.03,-0.02,-0.13,-0.06,-0.01,-0.04 Co +2.38,+2.37 Cu -0.15,-0.22,-0.20,-0.29,-0.09,-0.20
U-ramping                      not converged            none

The state that goes on, after relaxation of the cell and atoms in r²SCAN+U+D4, polymorph S185
state      atoms  volume (Å³ an atom)  space group  E (eV)        gap (eV)  moments (μB)
filling 1  18     14.686               P1           -61709.33526  0.207     O +0.01,-0.04,+0.01,-0.04,-0.13,-0.10,-0.05,-0.05 Co +2.52,+2.52 Cu -0.06,-0.12,-0.10,-0.47,-0.01,-0.43

The primitive cell to which the supercells and wavevectors below refer, and its spins, polymorph S185
a =  -6.1905   0.0613  -0.1017  (Å; length 6.192)
b =  -0.1347  -0.1616  -6.5013  (Å; length 6.505)
c =  -0.1417  -6.5702  -0.0493  (Å; length 6.572)
element  fractional position   moment (μB)
Co       0.3694 0.2172 0.2125  +2.52
Co       0.8417 0.8252 0.6083  +2.52

Collinear spin orders in r²SCAN+U, polymorph S185: the lowest 14 of 27, each against parallel spins in its own supercell (rows of the matrix on the primitive cell)
supercell    spins     above parallel (meV a primitive cell)  gap (eV)
100/011/004  uuuuuudd  9.819                                  0.14
100/040/001  uuuuuudd  12.051                                 0.14
100/010/004  uuuuuddu  13.272                                 0.11
100/011/002  uudd      19.574                                 0.21
100/020/001  uudd      24.068                                 0.17
100/010/002  uddu      26.527                                 0.14
100/010/002  uudd      36.050                                 0.17
100/030/001  uududd    36.330                                 0.17
100/010/003  ududdu    37.996                                 0.13
100/020/001  uddu      43.559                                 0.20
100/010/003  uududd    44.395                                 0.15
100/011/002  uddu      48.063                                 0.17
300/010/001  ududdu    48.381                                 0.19
101/011/002  uddu      48.397                                 0.28

The order that is called the lowest from here on, polymorph S185
uu in 100/010/001

Our DFT code, HSE06, polymorph S185, the lowest order, run in supercell 100/011/004
Crystal: 72 atoms, lattice volume = 1057.391 Å³
Magnetization: 16.0000 μB (440.0000 up, 424.0000 down)
Absolute magnetization: 30.5667 μB (∫|ρ↑−ρ↓|, with the PAW one-centre terms)
E sigma→0 (E₀):  -246505.681354 eV

Our DFT code, HSE06, polymorph S185, a rival (uuuuuudd in 100/011/004), run in supercell 100/011/004
Crystal: 72 atoms, lattice volume = 1057.391 Å³
Magnetization: 8.0000 μB (436.0000 up, 428.0000 down)
Absolute magnetization: 30.4406 μB (∫|ρ↑−ρ↓|, with the PAW one-centre terms)
E sigma→0 (E₀):  -246505.666215 eV

That rival above the lowest order, polymorph S185. It is the closest among the orders that fit one supercell with the lowest, kept their moments before the hybrid and differ from it in the fitted pairs' alignments. The hybrid's difference is rounded to a hundredth of a meV
functional  meV a primitive cell
r²SCAN+U    9.819
HSE06       3.780

Classical Monte Carlo on the fitted couplings, without anisotropy, polymorph S185. The order parameter m is the root of the spins' share in their strongest wavevector, and the other columns are the largest cell's. χ is from the net moment's mean square with nothing subtracted, so in a cell with a net moment it grows with the cell
T (K)  m, 432 spins  m, 1024 spins  m, 3456 spins  C (k_B a spin)  χ (μB/T a spin)  net moment / saturation  wavevector
43     0.894         0.891          0.888          1.06            90               0.888                    0 0 0
53.1   0.867         0.861          0.857          1.10            67.8             0.857                    0 0 0
70.5   0.811         0.808          0.802          1.30            44.7             0.802                    0 0 0
87.2   0.758         0.750          0.741          1.55            30.9             0.740                    0 0 0
116    0.624         0.620          0.599          1.74            15.2             0.598                    0 0 0
150    0.316         0.258          0.172          1.47            0.786            0.146                    0 0 0
190    0.193         0.140          0.085          0.46            0.0492           0.040                    0 0.083 0.917
252    0.166         0.115          0.068          0.19            0.0179           0.028                    0 0.083 0

Peaks in that Monte Carlo, polymorph S185
spins  peak of m's variance (K)  maximum of smoothed C (K)  its height (k_B a spin)
432    144.0                     133                        2.02
1024   143.93                    133                        1.95
3456   142.92                    133                        2.01
peak of m's variance for 8 sets of couplings drawn from the fit's errors, each cooled through half as many temperatures, 432 spins (K): 138.29, 152.43, 151.9, 138.71, 146.51, 143.09, 150.5, 132.24
their standard deviation (K): 7.38
m at the lowest temperature (2 K), from the smallest cell to the largest: 0.995, 0.995, 0.995
the largest cell's strongest wavevector at the 56 temperatures below the peak: 0 0 0 at 56
its highest m there: 0.995

The lowest order after its own relaxation in r²SCAN+U+D4, polymorph S185
state         atoms  volume (Å³ an atom)  space group  E (eV)       gap (eV)  moments (μB)
lowest order  18     14.686               P1           -61709.3343  0.174     O +0.01,-0.04,+0.01,-0.04,-0.13,-0.10,-0.05,-0.05 Co +2.52,+2.52 Cu -0.06,-0.12,-0.10,-0.47,-0.01,-0.43



Our DFT code, the lowest of the runs with spin–orbit coupling, polymorph S185. Fully relativistic potentials give this energy a zero of its own.
r²SCAN+U gives a shell that isn't half full too little orbital moment, in an f shell by several times, so its orbital and total moments here are unreliable
Magnetization: |M| = 4.0040 μB,  M = (+2.6787, +0.5223, +2.9299) μB
E sigma→0 (E₀):  -61685.880832 eV
--- Hubbard shell moments (per corrected site; Tr N in electrons; μ in μ_B) ---
  shell 0 (Co): Tr N=7.1870  μ_S=(+1.8364, +0.3569, +2.0112)  μ_L=(+0.0649, +0.0145, +0.0686)  μ=(+1.9013, +0.3714, +2.0798)
  shell 1 (Co): Tr N=7.1848  μ_S=(+1.8361, +0.3559, +2.0109)  μ_L=(+0.0663, +0.0140, +0.0726)  μ=(+1.9025, +0.3699, +2.0835)

Our DFT code, high-frequency dielectric tensor by linear response in HSE06, polymorph S185, and the hybrid's share of exact exchange
  5.274    0.013   -0.201
  0.013    4.548    0.490
 -0.201    0.490    4.767
3 / trace = 3 / 14.589 = 0.206
Our DFT code warned that the k-mesh looks too coarse for this response.

On the structure relaxed in r2SCAN+EpsX+D4, polymorph S185 (18 atoms, P1, 14.438 Å³ an atom). The gaps are between the points of a coarse k-mesh, and so are upper limits
method and order                E (eV)        gap (eV)  net moment (μB)  moments (μB)
r2SCAN+EpsX+D4, lowest order    -61695.93452  2.07      4.0              Co +2.45,+2.45 Cu -0.01,-0.03,-0.02,-0.64,+0.01,-0.63
r2SCAN+EpsX+D4, parallel spins  -61695.71448  1.9       8.0              O +0.05,+0.11,+0.06,+0.13,+0.17,+0.15,+0.12,+0.11 Co +2.50,+2.51 Cu +0.05,+0.06,+0.04,+0.67,+0.01,+0.67
HSE06+D4, lowest order          -61630.27232  1.408     4.0              Co +2.41,+2.41 Cu -0.01,-0.03,-0.02,-0.60,+0.01,-0.59
before its relaxations r²SCAN+U gave this order next to no gap, so these gaps come from the relaxations, from the exact exchange or from the coarse mesh

The lowest order's own cell after that relaxation, and its moments over 0.3 μB, polymorph S185
a =  -6.1652   0.0387  -0.0971  (Å; length 6.166)
b =  -0.1306  -0.2003  -6.4846  (Å; length 6.489)
c =  -0.1638  -6.5040  -0.0894  (Å; length 6.507)
element  fractional position   moment (μB)
Co       0.3646 0.2182 0.2116  +2.45
Co       0.8444 0.8254 0.6063  +2.45
Cu       0.3692 0.5521 0.5812  -0.64
Cu       0.8189 0.2016 0.9393  -0.63

### Limits

An order is the lowest only among the collinear ones that were tried, and on the one state of the open shells that they started from. Any temperature is for classical spins with fitted couplings. For an open f shell that isn't half filled, those leave out the shell's large anisotropy, and the temperature is no prediction.

## Charges and bonding of SrCoCu3O4 in polymorph S185

It is one ordered structure, in space group P1.

Bader's analysis divides space at the surfaces across which the electron density has no gradient, so that each nucleus has a basin. The basins were found in the density of all electrons, rebuilt from the projector-augmented waves, with the weights of Yu and Trinkle in critic2. The smooth valence density was then added up in them, since a grid can't resolve the cusps at the nuclei.

The cell has 18 atoms, and these vectors in Å, which fix the axes x, y and z and all fractional coordinates: a₁ = (6.1807, -0.0015, 0.0129); a₂ = (0.2043, 6.4870, -0.0075); a₃ = (0.0431, 0.1070, 6.4520). The density is that of r²SCAN+rVV10 in VASP at 600 eV, on a 4×4×4 mesh of k-points, and is tabulated on a grid of 108×120×108 points. A Hubbard U − J of 4 eV on the d shell of Co is added, as calculated in VASP for this composition, chosen within the range tried to match half of HSE06's gap, and the structure is kept as it was relaxed, without a U and with the relaxation's own spins. The spins are in the lowest collinear order that was found for a cell of 18 atoms, with all parallel.

```
       N       E                     dE             d eps       ncg     rms          rms(c)
DAV:   1     0.284207778245E+04    0.28421E+04   -0.92247E+04 24835   0.304E+03
DAV:   2     0.285130266325E+03   -0.25569E+04   -0.24496E+04 24508   0.101E+03
DAV:   3    -0.216817556622E+03   -0.50195E+03   -0.47199E+03 30050   0.504E+02
DAV:   4    -0.281145994127E+03   -0.64328E+02   -0.61831E+02 30204   0.195E+02
DAV:   5    -0.288008412022E+03   -0.68624E+01   -0.66407E+01 29648   0.590E+01
DAV:   6    -0.289082542520E+03   -0.10741E+01   -0.10484E+01 30160   0.248E+01    0.493E+01
DAV:   7    -0.193837731555E+03    0.95245E+02   -0.13619E+02 27368   0.330E+02    0.331E+01
DAV:   8    -0.194561778017E+03   -0.72405E+00   -0.29414E+01 30080   0.105E+02    0.315E+01
DAV:   9    -0.193593993137E+03    0.96778E+00   -0.52462E+00 28688   0.968E+01    0.218E+01
DAV:  10    -0.193495773766E+03    0.98219E-01   -0.38707E+00 28566   0.601E+01    0.126E+01
DAV:  11    -0.194175459893E+03   -0.67969E+00   -0.15154E+00 29264   0.270E+01    0.770E+00
DAV:  12    -0.194506274550E+03   -0.33081E+00   -0.93148E-01 30119   0.548E+01    0.330E+00
DAV:  13    -0.194581350410E+03   -0.75076E-01   -0.34366E-01 28448   0.891E+00    0.239E+00
DAV:  14    -0.194652894221E+03   -0.71544E-01   -0.11710E-01 30200   0.771E+00    0.156E+00
DAV:  15    -0.194674747104E+03   -0.21853E-01   -0.31020E-02 29800   0.547E+00    0.929E-01
DAV:  16    -0.194680458733E+03   -0.57116E-02   -0.10767E-02 30024   0.205E+00    0.572E-01
DAV:  17    -0.194690143208E+03   -0.96845E-02   -0.34897E-03 29936   0.306E+00    0.394E-01
DAV:  18    -0.194698968515E+03   -0.88253E-02   -0.53180E-03 30240   0.325E+00    0.293E-01
DAV:  19    -0.194702122515E+03   -0.31540E-02   -0.16381E-03 29624   0.104E+00    0.260E-01
DAV:  20    -0.194708852212E+03   -0.67297E-02   -0.30598E-03 29711   0.262E+00    0.189E-01
DAV:  21    -0.194711376083E+03   -0.25239E-02   -0.33190E-03 29936   0.216E+00    0.160E-01
DAV:  22    -0.194712026554E+03   -0.65047E-03   -0.10891E-03 30166   0.941E-01    0.128E-01
DAV:  23    -0.194712289282E+03   -0.26273E-03   -0.40250E-04 29272   0.536E-01    0.106E-01
DAV:  24    -0.194712778129E+03   -0.48885E-03   -0.18888E-04 23920   0.736E-01    0.859E-02
DAV:  25    -0.194713421354E+03   -0.64322E-03   -0.65748E-04 28712   0.127E+00    0.732E-02
DAV:  26    -0.194713675715E+03   -0.25436E-03   -0.28210E-04 21832   0.501E-01    0.584E-02
DAV:  27    -0.194713903550E+03   -0.22784E-03   -0.16714E-04 23320   0.632E-01    0.494E-02
DAV:  28    -0.194714149668E+03   -0.24612E-03   -0.29212E-04 23608   0.782E-01    0.423E-02
DAV:  29    -0.194714348641E+03   -0.19897E-03   -0.23841E-04 23640   0.656E-01    0.352E-02
DAV:  30    -0.194714483844E+03   -0.13520E-03   -0.13935E-04 20984   0.549E-01    0.311E-02
DAV:  31    -0.194714589696E+03   -0.10585E-03   -0.11229E-04 20232   0.530E-01    0.279E-02
DAV:  32    -0.194714677440E+03   -0.87744E-04   -0.13877E-04 18872   0.441E-01    0.246E-02
DAV:  33    -0.194714790139E+03   -0.11270E-03   -0.28137E-04 23632   0.831E-01    0.232E-02
DAV:  34    -0.194714851598E+03   -0.61459E-04   -0.14479E-04 19767   0.330E-01    0.192E-02
DAV:  35    -0.194714888182E+03   -0.36584E-04   -0.17031E-05 13240   0.239E-01    0.177E-02
DAV:  36    -0.194714943379E+03   -0.55197E-04   -0.13259E-04 18447   0.553E-01    0.161E-02
DAV:  37    -0.194714987398E+03   -0.44019E-04   -0.16221E-04 19096   0.353E-01    0.134E-02
DAV:  38    -0.194715014942E+03   -0.27544E-04   -0.55041E-05 16879   0.402E-01    0.128E-02
DAV:  39    -0.194715038300E+03   -0.23357E-04   -0.10192E-04 17544   0.313E-01    0.104E-02
DAV:  40    -0.194715049863E+03   -0.11563E-04   -0.90756E-05 17936   0.449E-01    0.894E-03
DAV:  41    -0.194715064497E+03   -0.14634E-04   -0.11333E-04 17040   0.204E-01    0.600E-03
DAV:  42    -0.194715070015E+03   -0.55187E-05   -0.35378E-05 12600   0.854E-02    0.449E-03
DAV:  43    -0.194715071634E+03   -0.16189E-05   -0.10079E-05 10240   0.983E-02
   1 F= -.19471507E+03 E0= -.19471507E+03  d E =-.100872E-13  mag=     8.0000
```

This is critic2's table, with the atoms in order of atomic number. Volumes are in bohr³, each of 0.14818 Å³. The last column has the valence electrons in each basin, and the columns cp, ncp and mult, which label the sites, aren't used. Nor are Pop and Lap, the sums of the whole density and its Laplacian, which the cusps spoil.

```
* Integrated atomic properties
# Integrable properties 1 to 4
# Id   cp   ncp   Name  Z   mult     Volume            Pop             Lap          electrons
  1    1    1      O    8   --   8.58112855E+01  9.22695473E+00  1.73829942E-01  7.21439697E+00
  2    2    2      O    8   --   8.64786902E+01  9.21822045E+00 -2.15407723E-02  7.20668881E+00
  3    3    3      O    8   --   8.27556411E+01  9.19754899E+00  1.39933987E-01  7.19019734E+00
  4    4    4      O    8   --   1.01488093E+02  9.24663095E+00  2.35273412E-02  7.26822024E+00
  5    5    5      O    8   --   9.22375288E+01  9.21654011E+00 -5.16361097E-02  7.19990024E+00
  6    6    6      O    8   --   8.99468574E+01  9.22775271E+00  1.05866050E-03  7.23794048E+00
  7    7    7      O    8   --   1.01968470E+02  9.29473711E+00 -6.73718983E-02  7.25119909E+00
  8    8    8      O    8   --   8.75053775E+01  9.20073122E+00  1.69843569E-02  7.19660512E+00
  9    9    9      Co   27  --   6.75082622E+01  2.42313003E+01 -1.18845601E-02  1.54334610E+01
  10   10   10     Co   27  --   6.60417559E+01  2.52754059E+01  9.99942455E-02  1.54069669E+01
  11   11   11     Cu   29  --   1.15741025E+02  2.72182862E+01  3.58840199E-02  1.04400125E+01
  12   12   12     Cu   29  --   9.77918510E+01  2.78975415E+01  1.89182100E-01  1.04561400E+01
  13   13   13     Cu   29  --   1.01938502E+02  2.74638151E+01 -3.18821691E-02  1.04432494E+01
  14   14   14     Cu   29  --   1.03654783E+02  2.88452908E+01  5.63236455E-02  1.03962932E+01
  15   15   15     Cu   29  --   1.20157680E+02  2.76136839E+01 -1.02794309E-02  1.04374713E+01
  16   16   16     Cu   29  --   1.09058568E+02  2.77694892E+01 -2.11295328E-01  1.04427528E+01
  17   17   17     Sr   38  --   1.16046372E+02  3.82869615E+01 -3.63678007E-01  8.38681512E+00
  18   18   18     Sr   38  --   1.19591211E+02  3.48480253E+01  3.28499776E-02  8.39168878E+00
------------------------------------------------------------------------------------------------
  Sum                            1.74572195E+03  3.63278916E+02 -1.25512864E-11  1.67999999E+02
```

critic2 took 4.6 s, reading the grids included, with 16 threads (AMD EPYC).

The basins hold 168.000 of the cell's 168 valence electrons, and fill 258.69 of its 258.69 Å³. An atom's charge is the valence count that the calculation gives it, less the electrons N in its basin. Its radius is that of a sphere of the basin's volume.

The moments are sums of VASP's spin density in soft-edged spheres round the atoms, as large as can be without overlapping (radii O 0.81 Å, Co 0.82 Å). They miss the spin between the spheres, so they can lie below VASP's projected moments.

| Site | Atoms | Fractional position | Valence | N | Charge (e) | Volume (Å³) | Radius (Å) | Moment in a sphere (μB) |
| --- | --- | --- | --- | --- | --- | --- | --- | --- |
| Sr1 | 1 | 0.722 0.234 0.965 | 10 | 8.387 | +1.613 | 17.20 | 1.60 | 0.00 |
| Sr2 | 1 | 0.088 0.621 0.651 | 10 | 8.392 | +1.608 | 17.72 | 1.62 | 0.00 |
| Co1 | 1 | 0.616 0.780 0.791 | 17 | 15.434 | +1.566 | 10.00 | 1.34 | +2.85 |
| Co2 | 1 | 0.162 0.375 0.185 | 17 | 15.407 | +1.593 | 9.79 | 1.33 | +2.87 |
| Cu1 | 1 | 0.366 0.778 0.182 | 11 | 10.440 | +0.560 | 17.15 | 1.60 | +0.05 |
| Cu2 | 1 | 0.415 0.075 0.440 | 11 | 10.456 | +0.544 | 14.49 | 1.51 | +0.07 |
| Cu3 | 1 | 0.885 0.087 0.492 | 11 | 10.443 | +0.557 | 15.11 | 1.53 | +0.09 |
| Cu4 | 1 | 0.593 0.422 0.463 | 11 | 10.396 | +0.604 | 15.36 | 1.54 | +0.08 |
| Cu5 | 1 | 0.862 0.772 0.189 | 11 | 10.438 | +0.562 | 17.81 | 1.62 | +0.04 |
| Cu6 | 1 | 0.227 0.110 0.786 | 11 | 10.443 | +0.557 | 16.16 | 1.57 | +0.05 |
| O1 | 1 | 0.120 0.660 0.275 | 6 | 7.214 | -1.214 | 12.72 | 1.45 | +0.10 |
| O2 | 1 | 0.366 0.891 0.658 | 6 | 7.207 | -1.207 | 12.81 | 1.45 | +0.12 |
| O3 | 1 | 0.613 0.873 0.071 | 6 | 7.190 | -1.190 | 12.26 | 1.43 | +0.11 |
| O4 | 1 | 0.116 0.341 0.902 | 6 | 7.268 | -1.268 | 15.04 | 1.53 | +0.15 |
| O5 | 1 | 0.910 0.282 0.295 | 6 | 7.200 | -1.200 | 13.67 | 1.48 | +0.22 |
| O6 | 1 | 0.863 0.935 0.726 | 6 | 7.238 | -1.238 | 13.33 | 1.47 | +0.17 |
| O7 | 1 | 0.693 0.523 0.704 | 6 | 7.251 | -1.251 | 15.11 | 1.53 | +0.20 |
| O8 | 1 | 0.445 0.294 0.253 | 6 | 7.197 | -1.197 | 12.97 | 1.46 | +0.14 |

For an error bar the charges were found again in r²SCAN+U with lighter settings: 500 eV, a 2×2×2 mesh, a grid of 90×90×90 points and no rVV10.

```
* Integrated atomic properties
# Integrable properties 1 to 4
# Id   cp   ncp   Name  Z   mult     Volume            Pop             Lap          electrons
  1    1    1      O    8   --   8.58804174E+01  9.18880976E+00 -1.15710939E-01  7.21207796E+00
  2    2    2      O    8   --   8.62968907E+01  9.25550700E+00 -8.01043219E-03  7.20153926E+00
  3    3    3      O    8   --   8.32038627E+01  9.14985873E+00 -6.80736646E-01  7.18946907E+00
  4    4    4      O    8   --   1.01435053E+02  9.22935561E+00  1.80060694E+00  7.26449834E+00
  5    5    5      O    8   --   9.21993657E+01  9.15458695E+00  7.27415970E-02  7.19762838E+00
  6    6    6      O    8   --   8.98142207E+01  9.22925173E+00 -4.32625653E-02  7.23486569E+00
  7    7    7      O    8   --   1.01356816E+02  9.21944408E+00  2.86151702E-01  7.24572412E+00
  8    8    8      O    8   --   8.75777721E+01  9.17510306E+00 -8.60230546E-02  7.19512043E+00
  9    9    9      Co   27  --   6.76275915E+01  2.46579141E+01  5.47711756E-02  1.54401526E+01
  10   10   10     Co   27  --   6.62451071E+01  2.41477244E+01  2.74589472E-01  1.54140492E+01
  11   11   11     Cu   29  --   1.15609823E+02  2.82448788E+01 -7.50933981E-02  1.04427186E+01
  12   12   12     Cu   29  --   9.78858436E+01  2.72783645E+01  6.71220110E-02  1.04584265E+01
  13   13   13     Cu   29  --   1.02037335E+02  2.77465499E+01  1.04108184E+00  1.04471321E+01
  14   14   14     Cu   29  --   1.03413713E+02  2.75218578E+01  2.77207683E-01  1.03953741E+01
  15   15   15     Cu   29  --   1.20111466E+02  2.71160272E+01 -4.38981067E-02  1.04392646E+01
  16   16   16     Cu   29  --   1.09234652E+02  2.74672026E+01  8.18261192E-01  1.04452301E+01
  17   17   17     Sr   38  --   1.16289218E+02  5.21042097E+01 -3.41086597E+00  8.38674800E+00
  18   18   18     Sr   38  --   1.19502806E+02  3.53275543E+01 -2.28932500E-01  8.38998368E+00
------------------------------------------------------------------------------------------------
  Sum                            1.74572195E+03  3.75214200E+02 -1.32505118E-12  1.68000003E+02
```

critic2 took 1.7 s, reading the grids included, with 16 threads (AMD EPYC).

Then they were found with those settings in the hybrid HSE06, with no U.

```
       N       E                     dE             d eps       ncg     rms          rms(c)
DAV:   1    -0.132237189197E+03   -0.13224E+03   -0.22528E+00  5778   0.518E+01    0.358E+00
DAV:   2    -0.132260210017E+03   -0.23021E-01   -0.20032E+00  5630   0.304E+01    0.481E+00
DAV:   3    -0.132298159024E+03   -0.37949E-01   -0.27415E-01  5988   0.706E+00    0.571E+00
DAV:   4    -0.132297412157E+03    0.74687E-03   -0.94870E-02  5216   0.796E+00    0.482E+00
DAV:   5    -0.132296988435E+03    0.42372E-03   -0.29769E-02  4232   0.324E+00    0.457E+00
DAV:   6    -0.132296641921E+03    0.34651E-03   -0.11041E-02  4450   0.184E+00    0.397E+00
DAV:   7    -0.132295575566E+03    0.10664E-02   -0.12134E-03  2388   0.131E+00    0.303E+00
DAV:   8    -0.132295124425E+03    0.45114E-03   -0.16011E-03  2498   0.742E-01    0.241E+00
DAV:   9    -0.132294880738E+03    0.24369E-03   -0.10924E-03  2266   0.561E-01    0.190E+00
DAV:  10    -0.132294776418E+03    0.10432E-03   -0.81863E-04  2054   0.578E-01    0.149E+00
DAV:  11    -0.132294745753E+03    0.30665E-04   -0.61313E-04  1986   0.473E-01    0.117E+00
DAV:  12    -0.132294742125E+03    0.36280E-05   -0.44168E-04  1894   0.529E-01    0.905E-01
DAV:  13    -0.132294766136E+03   -0.24011E-04   -0.48555E-04  1884   0.376E-01    0.739E-01
DAV:  14    -0.132294788542E+03   -0.22406E-04   -0.33648E-04  1800   0.532E-01
   1 F= -.13229479E+03 E0= -.13229479E+03  d E =-.409897E-19  mag=     8.0000
```

```
* Integrated atomic properties
# Integrable properties 1 to 4
# Id   cp   ncp   Name  Z   mult     Volume            Pop             Lap          electrons
  1    1    1      O    8   --   8.66387390E+01  9.19323538E+00 -1.39945476E-01  7.21629105E+00
  2    2    2      O    8   --   8.70519485E+01  9.25776052E+00  1.28906640E-04  7.20365628E+00
  3    3    3      O    8   --   8.39878817E+01  9.15363499E+00 -6.99145716E-01  7.19311838E+00
  4    4    4      O    8   --   1.01932121E+02  9.22991574E+00  1.80950928E+00  7.26500420E+00
  5    5    5      O    8   --   9.27190799E+01  9.15007259E+00  7.20141421E-02  7.19305671E+00
  6    6    6      O    8   --   9.04238763E+01  9.23034444E+00 -4.08535937E-02  7.23584043E+00
  7    7    7      O    8   --   1.01678309E+02  9.21547963E+00  4.80018836E-01  7.24167551E+00
  8    8    8      O    8   --   8.82679569E+01  9.17630386E+00 -5.89426442E-02  7.19618198E+00
  9    9    9      Co   27  --   6.84137068E+01  2.46682741E+01  1.84261870E-02  1.54500879E+01
  10   10   10     Co   27  --   6.71576469E+01  2.41625019E+01  2.72300666E-01  1.54281428E+01
  11   11   11     Cu   29  --   1.14087764E+02  2.82387348E+01 -8.90833558E-02  1.04370061E+01
  12   12   12     Cu   29  --   9.69211880E+01  2.72736375E+01  8.04706916E-02  1.04538492E+01
  13   13   13     Cu   29  --   1.01348322E+02  2.77513595E+01  1.05458948E+00  1.04519683E+01
  14   14   14     Cu   29  --   1.02521939E+02  2.75308748E+01  2.64602870E-01  1.04043784E+01
  15   15   15     Cu   29  --   1.18577988E+02  2.71096712E+01 -6.23599274E-02  1.04332744E+01
  16   16   16     Cu   29  --   1.08005964E+02  2.74676185E+01  1.04426718E+00  1.04458733E+01
  17   17   17     Sr   38  --   1.16369656E+02  5.20908286E+01 -3.79270155E+00  8.37389973E+00
  18   18   18     Sr   38  --   1.19617866E+02  3.53137306E+01 -2.13295980E-01  8.37669795E+00
------------------------------------------------------------------------------------------------
  Sum                            1.74572195E+03  3.75213979E+02 -1.05480624E-11  1.68000003E+02
```

The error bar is the root of the sum of the squares of the two changes in each element's mean. It covers the settings and the choice between these two functionals, and not the choice of how to divide space.

| Element | First run (e) | Lighter settings (e) | HSE06 (e) | ± |
| --- | --- | --- | --- | --- |
| Sr | +1.611 | +1.612 | +1.625 | 0.013 |
| Co | +1.580 | +1.573 | +1.561 | 0.014 |
| Cu | +0.564 | +0.562 | +0.562 | 0.002 |
| O | -1.221 | -1.218 | -1.218 | 0.003 |

Hirshfeld's rule divides space otherwise. It shares the density at each point among the atoms in proportion to their free, neutral densities, and usually gives smaller charges. Here it was applied to the smooth valence density of the first run.

```
* Integrated atomic properties
# Integrable properties 1 to 4
# Id   cp   ncp   Name  Z   mult     Volume            Pop             Lap          electrons
  1    1    1      O    8   --   5.33357320E+01  8.36026381E+00 -1.86410473E+00  6.34430447E+00
  2    2    2      O    8   --   5.35597412E+01  8.35003760E+00 -1.89729608E+00  6.33635659E+00
  3    3    3      O    8   --   5.27722424E+01  8.33982373E+00 -1.82310286E+00  6.32948856E+00
  4    4    4      O    8   --   5.77406716E+01  8.35604442E+00 -2.06515337E+00  6.37744498E+00
  5    5    5      O    8   --   5.57906557E+01  8.36684613E+00 -1.92530455E+00  6.35002411E+00
  6    6    6      O    8   --   5.56660789E+01  8.35962746E+00 -2.04483072E+00  6.36917964E+00
  7    7    7      O    8   --   5.76606083E+01  8.40093497E+00 -2.06578756E+00  6.35794445E+00
  8    8    8      O    8   --   5.40680505E+01  8.34058202E+00 -1.87927548E+00  6.33471150E+00
  9    9    9      Co   27  --   1.15525910E+02  2.54167962E+01  2.36698921E+00  1.65995601E+01
  10   10   10     Co   27  --   1.17111358E+02  2.64860865E+01  2.44235038E+00  1.65985418E+01
  11   11   11     Cu   29  --   1.17476762E+02  2.75304757E+01  3.97132711E-01  1.07624251E+01
  12   12   12     Cu   29  --   1.05363494E+02  2.82168134E+01  4.60872402E-01  1.07840402E+01
  13   13   13     Cu   29  --   1.07595403E+02  2.77780785E+01  3.11177003E-01  1.07680829E+01
  14   14   14     Cu   29  --   1.10084013E+02  2.91891378E+01  4.37331086E-01  1.07509812E+01
  15   15   15     Cu   29  --   1.19299932E+02  2.78972725E+01  2.95556379E-01  1.07319878E+01
  16   16   16     Cu   29  --   1.11828151E+02  2.80708380E+01  2.85045477E-01  1.07557490E+01
  17   17   17     Sr   38  --   1.97738160E+02  3.96370356E+01  4.34646377E+00  9.72979021E+00
  18   18   18     Sr   38  --   2.03104990E+02  3.61822215E+01  4.22193694E+00  9.71938655E+00
------------------------------------------------------------------------------------------------
  Sum                            1.74572195E+03  3.63278916E+02 -1.96953565E-11  1.67999999E+02
```

critic2 took 11.0 s, reading the grids included, with 16 threads (AMD EPYC).

| Element | Valence | Mean N | Hirshfeld charge (e) | Bader charge (e) |
| --- | --- | --- | --- | --- |
| Sr | 10 | 9.725 | +0.275 | +1.611 |
| Co | 17 | 16.599 | +0.401 | +1.580 |
| Cu | 11 | 10.759 | +0.241 | +0.564 |
| O | 6 | 6.350 | -0.350 | -1.221 |

The nominal charges are oxidation states that were assumed with the composition, and not calculated, so they need not be this structure's. Against them the mean Bader charges are Sr +1.61 for +2 (81%), Co +1.58 for +3 (53%), Cu +0.56 for +1 (56%) and O -1.22 for -2 (61%).

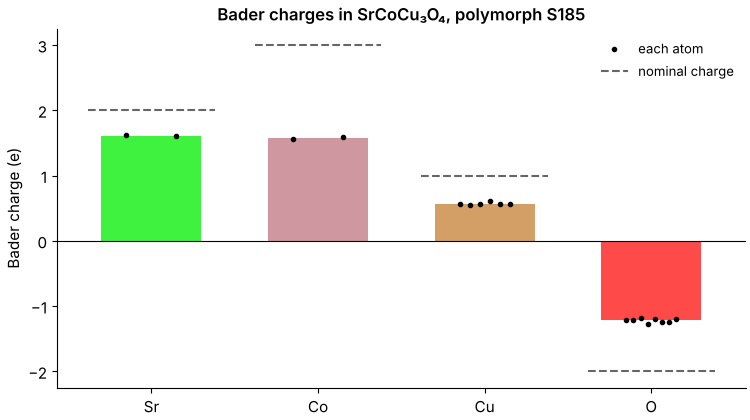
The Bader charge of each atom (dots) and each element's mean (bars), with the assumed nominal charges (dashed).

Neighbours are pairs with no third atom in the sphere that they span, and within 1.2 times either atom's nearest distance, with each distance scaled by the two covalent radii. A contact with under a fifth of the density of the densest one between the same elements is left out, as is one whose line dips twice. Along each pair's straight line the density of all electrons was interpolated, and its least value found. That lies close to the bond critical point of an unbent bond. It is low where closed shells touch, and higher where electrons are shared. Its place divides the distance into two radii.

| Pair | Distance (Å) | In the cell | Least density (e/Å³) | First radius (Å) | Second radius (Å) |
| --- | --- | --- | --- | --- | --- |
| Cu3–O5 | 1.788 | 1 | 0.920 | 0.88 | 0.91 |
| Cu3–O6 | 1.800 | 1 | 0.902 | 0.88 | 0.92 |
| Cu6–O4 | 1.801 | 1 | 0.896 | 0.88 | 0.92 |
| Cu1–O3 | 1.806 | 1 | 0.881 | 0.88 | 0.92 |
| Cu1–O1 | 1.812 | 1 | 0.867 | 0.89 | 0.92 |
| Cu5–O1 | 1.820 | 1 | 0.846 | 0.89 | 0.93 |
| Cu4–O7 | 1.822 | 1 | 0.842 | 0.89 | 0.93 |
| Cu5–O3 | 1.822 | 1 | 0.846 | 0.89 | 0.93 |
| Cu6–O2 | 1.840 | 1 | 0.810 | 0.90 | 0.94 |
| Cu2–O2 | 1.860 | 1 | 0.774 | 0.91 | 0.95 |
| Cu4–O8 | 1.860 | 1 | 0.770 | 0.91 | 0.95 |
| Cu2–O8 | 1.866 | 1 | 0.768 | 0.91 | 0.95 |
| Co1–O7 | 1.813 | 1 | 0.935 | 0.91 | 0.91 |
| Co2–O5 | 1.818 | 1 | 0.924 | 0.91 | 0.91 |
| Co2–O8 | 1.865 | 1 | 0.809 | 0.91 | 0.95 |
| Co2–O4 | 1.867 | 1 | 0.800 | 0.91 | 0.95 |
| Co1–O2 | 1.889 | 1 | 0.755 | 0.93 | 0.96 |
| Co1–O6 | 1.901 | 1 | 0.746 | 0.93 | 0.97 |
| Co1–O3 | 1.915 | 1 | 0.723 | 0.94 | 0.98 |
| Co2–O1 | 1.958 | 1 | 0.639 | 0.96 | 1.00 |
| Sr2–O4 | 2.422 | 1 | 0.293 | 1.26 | 1.16 |
| Sr2–O1 | 2.444 | 1 | 0.281 | 1.27 | 1.17 |
| Sr1–O5 | 2.464 | 1 | 0.267 | 1.28 | 1.18 |
| Sr2–O6 | 2.482 | 1 | 0.260 | 1.29 | 1.19 |
| Sr2–O2 | 2.494 | 1 | 0.248 | 1.30 | 1.20 |
| Sr1–O7 | 2.505 | 1 | 0.240 | 1.30 | 1.20 |
| Sr1–O8 | 2.536 | 1 | 0.222 | 1.32 | 1.22 |
| Sr1–O3 | 2.537 | 1 | 0.223 | 1.32 | 1.22 |
| Sr2–O7 | 2.563 | 1 | 0.215 | 1.33 | 1.23 |
| Sr1–O4 | 2.581 | 1 | 0.209 | 1.34 | 1.24 |
| Sr1–O6 | 2.626 | 1 | 0.189 | 1.37 | 1.26 |
| Cu2–Cu6 | 2.514 | 1 | 0.274 | 1.26 | 1.26 |
| Cu2–Cu4 | 2.538 | 1 | 0.262 | 1.27 | 1.27 |
| Cu1–Cu2 | 2.596 | 1 | 0.224 | 1.30 | 1.30 |
| Cu3–Cu4 | 2.782 | 1 | 0.162 | 1.42 | 1.36 |
| Cu3–Cu5 | 2.859 | 1 | 0.145 | 1.43 | 1.43 |
| Cu3–Cu6 | 2.862 | 1 | 0.138 | 1.43 | 1.43 |
| Cu2–Cu3 | 2.928 | 1 | 0.131 | 1.46 | 1.46 |
| Sr1–Cu6 | 3.404 | 1 | 0.058 | 1.67 | 1.74 |
| Sr2–Cu4 | 3.550 | 1 | 0.045 | 1.70 | 1.85 |

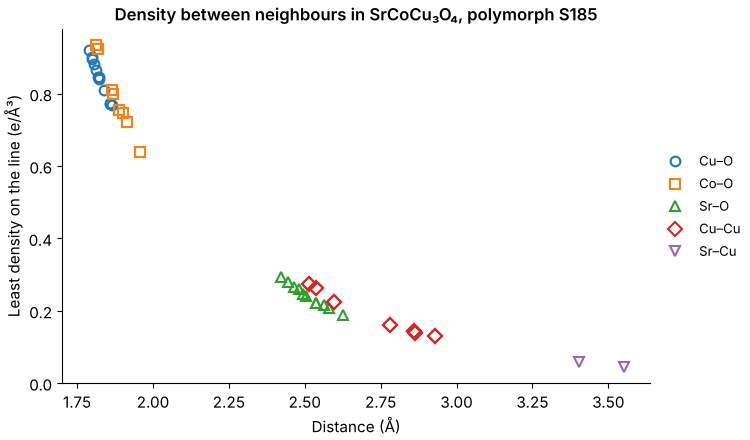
The least electron density on the straight line between each pair of neighbours, against their distance.

This is the density in e/Å³ along the densest contact of each pair of elements, against the share of the way from the first atom to the second.

| Share | Cu–O, 1.79 Å | Co–O, 1.81 Å | Sr–O, 2.42 Å | Cu–Cu, 2.51 Å | Sr–Cu, 3.40 Å |
| --- | --- | --- | --- | --- | --- |
| 0.15 | 42.7 | 32.7 | 19.6 | 22.5 | 4.73 |
| 0.20 | 24.5 | 20.8 | 5.5 | 7.99 | 2.41 |
| 0.25 | 11.8 | 11 | 3.09 | 2.86 | 1.19 |
| 0.30 | 5.37 | 5.39 | 1.95 | 1.18 | 0.527 |
| 0.35 | 2.58 | 2.69 | 1.16 | 0.599 | 0.226 |
| 0.40 | 1.43 | 1.51 | 0.669 | 0.379 | 0.105 |
| 0.45 | 1 | 1.04 | 0.407 | 0.294 | 0.0638 |
| 0.50 | 0.923 | 0.935 | 0.302 | 0.274 | 0.0582 |
| 0.55 | 1.05 | 1.04 | 0.31 | 0.294 | 0.0724 |
| 0.60 | 1.36 | 1.34 | 0.417 | 0.379 | 0.108 |
| 0.65 | 1.89 | 1.85 | 0.652 | 0.599 | 0.178 |
| 0.70 | 2.67 | 2.63 | 1.11 | 1.18 | 0.325 |
| 0.75 | 3.8 | 3.75 | 1.93 | 2.85 | 0.712 |
| 0.80 | 5.25 | 5.21 | 3.33 | 7.98 | 1.99 |
| 0.85 | 7.18 | 7.11 | 5.44 | 22.6 | 7.35 |

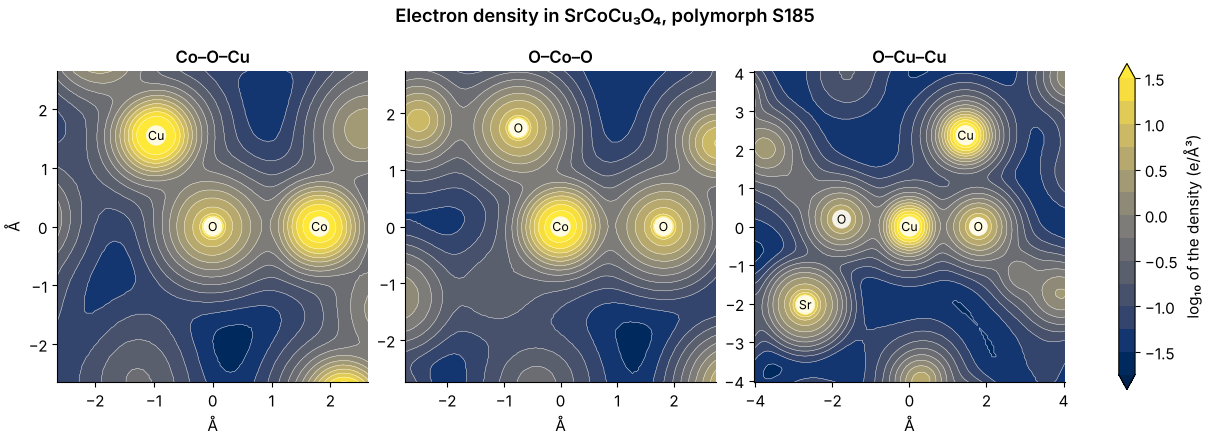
The density of all electrons in planes through Co–O–Cu, O–Co–O and O–Cu–Cu, with contours a quarter of a decade apart. Atoms within 0.35 Å of a plane are labelled.

The electron localisation function, ELF, is near 1 where electrons pair, 0.5 in a uniform gas, and near 0 between closed shells. It was found from the smooth valence orbitals, as the mean of the two spins', on a grid of 40×40×40 points, so it is only qualitative near a nucleus, and means nothing inside the cores. These are its values along the same lines.

| Share | Cu–O | Co–O | Sr–O | Cu–Cu | Sr–Cu |
| --- | --- | --- | --- | --- | --- |
| 0.25 | 0.02 | 0.59 | 0.87 | 0.19 | 0.88 |
| 0.30 | 0.05 | 0.47 | 0.86 | 0.21 | 0.77 |
| 0.35 | 0.09 | 0.33 | 0.80 | 0.17 | 0.47 |
| 0.40 | 0.13 | 0.21 | 0.56 | 0.14 | 0.12 |
| 0.45 | 0.18 | 0.17 | 0.24 | 0.15 | 0.03 |
| 0.50 | 0.30 | 0.26 | 0.10 | 0.15 | 0.05 |
| 0.55 | 0.53 | 0.47 | 0.15 | 0.14 | 0.16 |
| 0.60 | 0.75 | 0.69 | 0.40 | 0.14 | 0.29 |
| 0.65 | 0.83 | 0.81 | 0.70 | 0.17 | 0.32 |
| 0.70 | 0.83 | 0.82 | 0.83 | 0.21 | 0.29 |
| 0.75 | 0.79 | 0.79 | 0.87 | 0.19 | 0.28 |

| Pair | Mean ELF where the density is least |
| --- | --- |
| Cu–O | 0.25 |
| Co–O | 0.22 |
| Sr–O | 0.08 |
| Cu–Cu | 0.15 |
| Sr–Cu | 0.04 |

Its maxima above 0.6 that lie over 0.45 Å from every nucleus mark bonding pairs, lone pairs, or the closed outer shell of an anion or a cation. One this close to a heavy atom can lie inside its core. In a void with almost no density the function is unreliable. Those over 0.5 Å beyond the nearest atom's covalent radius aren't listed. This is the highest beside each site.

| Nearest site | ELF | Fractional position | Distance (Å) | Next nearest | Its distance (Å) |
| --- | --- | --- | --- | --- | --- |
| Sr2 | 0.90 | 0.075 0.700 0.575 | 0.71 | O1 | 1.97 |
| Sr1 | 0.90 | 0.750 0.150 0.025 | 0.68 | O3 | 2.02 |
| O2 | 0.88 | 0.300 0.825 0.650 | 0.61 | Sr2 | 1.89 |
| O8 | 0.88 | 0.500 0.275 0.175 | 0.61 | Sr1 | 1.93 |
| O3 | 0.87 | 0.625 0.975 0.075 | 0.67 | Sr1 | 1.92 |
| O1 | 0.87 | 0.125 0.650 0.375 | 0.65 | Sr2 | 1.80 |
| O5 | 0.86 | 0.850 0.275 0.225 | 0.59 | Sr1 | 1.89 |
| O4 | 0.86 | 0.125 0.425 0.850 | 0.64 | Sr2 | 1.80 |
| O6 | 0.86 | 0.950 0.900 0.750 | 0.60 | Cu3 | 2.08 |
| O7 | 0.86 | 0.725 0.450 0.750 | 0.59 | Sr1 | 1.96 |

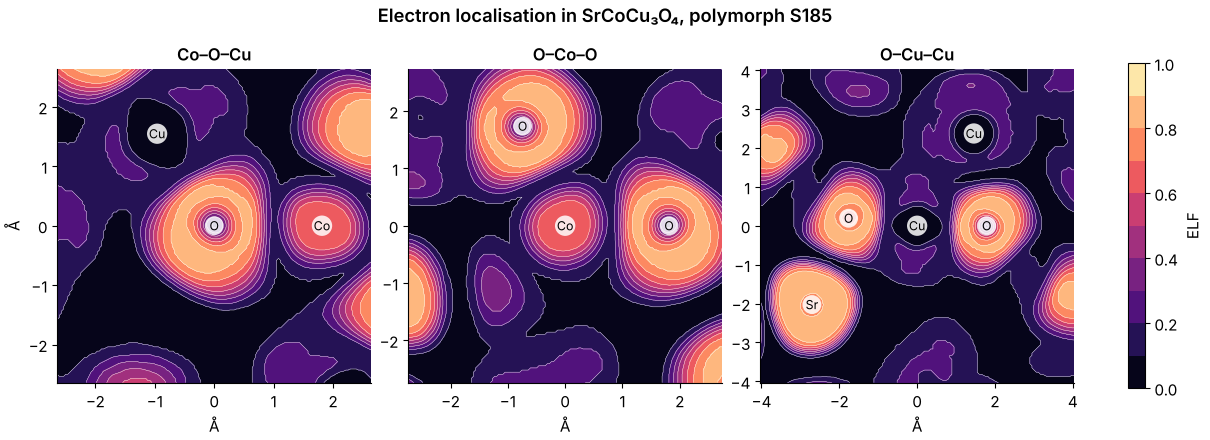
The electron localisation function of the valence electrons in planes through Co–O–Cu, O–Co–O and O–Cu–Cu. Atoms within 0.35 Å of a plane are labelled, and values inside their cores mean nothing. Any specks or ragged edges where the density is low are numerical noise.

VASP averages an electron's electrostatic energy in the smooth density over a small sphere round each nucleus. Between atoms of one element, a lower energy tends to bind the core electrons more tightly. It isn't a core level, which also feels exchange and correlation, and the true shape of the atom's own shells inside its sphere. So calculated core levels can split by more or less. These are VASP's values in eV, with the atoms in order of atomic number.

```
 average (electrostatic) potential at core
       1-120.9919       2-121.0156       3-121.1345       4-120.3110       5-120.4729
       6-120.2617       7-120.6723       8-120.9619       9 -94.6883      10 -94.6311
      11 -60.7506      12 -60.7167      13 -60.6189      14 -60.5042      15 -60.6361
      16 -60.5298      17 -60.9517      18 -61.0171
```

| Site | Energy at the core (eV) | Below the element's mean (eV) | Madelung potential of the Bader charges (V) | Of the nominal charges (V) |
| --- | --- | --- | --- | --- |
| Sr1 | -60.952 | -0.03 | -14.51 | -19.68 |
| Sr2 | -61.017 | +0.03 | -14.09 | -18.89 |
| Co1 | -94.688 | +0.03 | -18.50 | -33.27 |
| Co2 | -94.631 | -0.03 | -19.07 | -33.84 |
| Cu1 | -60.751 | +0.12 | -8.18 | -13.31 |
| Cu2 | -60.717 | +0.09 | -7.42 | -12.33 |
| Cu3 | -60.619 | -0.01 | -8.59 | -14.66 |
| Cu4 | -60.504 | -0.12 | -8.74 | -14.37 |
| Cu5 | -60.636 | +0.01 | -8.39 | -14.16 |
| Cu6 | -60.530 | -0.10 | -8.15 | -13.81 |
| O1 | -120.992 | +0.26 | +13.35 | +22.65 |
| O2 | -121.016 | +0.29 | +13.65 | +23.59 |
| O3 | -121.135 | +0.41 | +13.04 | +22.72 |
| O4 | -120.311 | -0.42 | +14.35 | +22.73 |
| O5 | -120.473 | -0.25 | +12.78 | +21.64 |
| O6 | -120.262 | -0.47 | +13.39 | +21.88 |
| O7 | -120.672 | -0.06 | +14.52 | +23.24 |
| O8 | -120.962 | +0.23 | +13.31 | +22.88 |

The Madelung potentials are Ewald sums over point charges at the other nuclei. A higher one binds electrons more tightly, but it leaves out the atom's own charge and the shapes of its neighbours, so it need not follow small shifts. Their energy, E = ½ Σ qV, is -7.38 eV per atom with the Bader charges and -20.10 with the nominal ones.

## Thermal expansion and heat capacity of polymorph S185

The phonons here are calculated in the learned interatomic potential that was used for the structure search.

A harmonic crystal doesn't expand. A real one does because its frequencies change with strain, so that straining it can lower the phonons' free energy at the cost of some elastic energy. Two routes are taken. The first expands to first order about the static structure, which gives every direction. The second finds the least of the free energy over several volumes, which also gives the bulk modulus against temperature, but it keeps the static shape of the cell at each volume. Neither includes the change of frequency that the phonons' own amplitudes bring.

### Polymorph S185

The structure (P1, 18 atoms) was taken from DFT and relaxed again in the learned potential, since phonons need a structure at rest in the forces that are used. Its volume went from 14.372 to 14.668 Å³ per atom, a change of 2.1%, and the furthest that an atom moved within the cell was 0.096 Å. The conventional cell is then a = 6.252, b = 6.519 and c = 6.482 Å, with α = 89.0°, β = 88.2° and γ = 89.8°.

The force constants come from moving each of the 18 atoms of the primitive cell by ±0.02 Å along three axes, in a supercell of 3060 atoms whose shortest repeat is 36.8 Å. On a mesh of 10×10×10 wave vectors, which avoids Γ, the frequencies reach 22.19 THz and average 8.62 THz. The lowest is 0.19 THz, so none is imaginary.

The mesh's modes are spread as follows, per atom of the crystal. Each mode is divided among the elements by their shares of its kinetic energy.

| Frequency (THz) | All | O | Co | Cu | Sr |
| --- | --- | --- | --- | --- | --- |
| 0.00 to 0.74 | 0.0093 | 0.0015 | 0.0014 | 0.0044 | 0.0021 |
| 0.74 to 1.48 | 0.1129 | 0.0200 | 0.0148 | 0.0499 | 0.0281 |
| 1.48 to 2.22 | 0.1986 | 0.0292 | 0.0279 | 0.0999 | 0.0416 |
| 2.22 to 2.96 | 0.2443 | 0.0258 | 0.0211 | 0.1624 | 0.0351 |
| 2.96 to 3.70 | 0.3648 | 0.0285 | 0.0203 | 0.2532 | 0.0628 |
| 3.70 to 4.44 | 0.2408 | 0.0211 | 0.0213 | 0.1381 | 0.0603 |
| 4.44 to 5.18 | 0.1660 | 0.0283 | 0.0341 | 0.0750 | 0.0286 |
| 5.18 to 5.92 | 0.1677 | 0.0394 | 0.0464 | 0.0536 | 0.0282 |
| 5.92 to 6.66 | 0.1383 | 0.0425 | 0.0417 | 0.0318 | 0.0223 |
| 6.66 to 7.40 | 0.0796 | 0.0349 | 0.0158 | 0.0154 | 0.0134 |
| 7.40 to 8.14 | 0.0557 | 0.0431 | 0.0053 | 0.0039 | 0.0034 |
| 8.14 to 8.88 | 0.0554 | 0.0390 | 0.0086 | 0.0044 | 0.0034 |
| 8.88 to 9.62 | 0.0547 | 0.0495 | 0.0018 | 0.0017 | 0.0017 |
| 9.62 to 10.36 | 0.0009 | 0.0008 | 0.0000 | 0.0000 | 0.0000 |
| 11.10 to 11.84 | 0.1072 | 0.0860 | 0.0151 | 0.0055 | 0.0006 |
| 11.84 to 12.58 | 0.0622 | 0.0523 | 0.0055 | 0.0039 | 0.0006 |
| 12.58 to 13.32 | 0.1444 | 0.1293 | 0.0076 | 0.0071 | 0.0005 |
| 13.32 to 14.06 | 0.0741 | 0.0565 | 0.0091 | 0.0084 | 0.0002 |
| 14.06 to 14.80 | 0.0561 | 0.0404 | 0.0067 | 0.0089 | 0.0001 |
| 14.80 to 15.54 | 0.0677 | 0.0536 | 0.0031 | 0.0109 | 0.0001 |
| 15.54 to 16.28 | 0.0999 | 0.0819 | 0.0070 | 0.0109 | 0.0001 |
| 16.28 to 17.02 | 0.0416 | 0.0348 | 0.0014 | 0.0054 | 0.0000 |
| 17.02 to 17.76 | 0.0134 | 0.0105 | 0.0002 | 0.0027 | 0.0000 |
| 17.76 to 18.50 | 0.0922 | 0.0823 | 0.0045 | 0.0054 | 0.0000 |
| 18.50 to 19.24 | 0.1040 | 0.0908 | 0.0047 | 0.0084 | 0.0000 |
| 19.24 to 19.98 | 0.0857 | 0.0722 | 0.0035 | 0.0100 | 0.0000 |
| 19.98 to 20.72 | 0.0594 | 0.0504 | 0.0019 | 0.0072 | 0.0000 |
| 20.72 to 21.46 | 0.0476 | 0.0407 | 0.0007 | 0.0061 | 0.0000 |
| 21.46 to 22.20 | 0.0556 | 0.0481 | 0.0019 | 0.0056 | 0.0000 |

#### Heat capacity and entropy

With x = hν/kT, a mode adds k·x²eˣ/(eˣ − 1)² to the heat capacity, k[x/(eˣ − 1) − ln(1 − e⁻ˣ)] to the entropy, and hν/2 + kT ln(1 − e⁻ˣ) to the free energy. These are averaged over the mesh, and given per atom. The mean square frequency is 114.41 THz², which corresponds to a Debye temperature of (h/k)·√(5⟨ν²⟩/3) = 663 K.

| T (K) | Free energy (meV) | Energy (meV) | Entropy (k) | Cv (k) | Cv (J/(g K)) |
| --- | --- | --- | --- | --- | --- |
| 0 | 53.50 | 53.50 | 0.0000 | 0.0000 | 0.0000 |
| 30 | 53.39 | 53.78 | 0.1493 | 0.3366 | 0.0628 |
| 40 | 53.21 | 54.16 | 0.2745 | 0.5435 | 0.1014 |
| 50 | 52.91 | 54.71 | 0.4170 | 0.7371 | 0.1375 |
| 75 | 51.61 | 56.74 | 0.7931 | 1.1207 | 0.2090 |
| 100 | 49.51 | 59.46 | 1.1551 | 1.3963 | 0.2604 |
| 125 | 46.65 | 62.71 | 1.4908 | 1.6141 | 0.3011 |
| 150 | 43.10 | 66.39 | 1.8018 | 1.7979 | 0.3353 |
| 200 | 34.10 | 74.80 | 2.3614 | 2.0919 | 0.3902 |
| 250 | 22.85 | 84.30 | 2.8526 | 2.3070 | 0.4303 |
| 300 | 9.60 | 94.60 | 3.2877 | 2.4624 | 0.4593 |
| 350 | −5.41 | 105.46 | 3.6762 | 2.5750 | 0.4803 |
| 400 | −22.02 | 116.74 | 4.0257 | 2.6577 | 0.4957 |
| 450 | −40.06 | 128.33 | 4.3425 | 2.7196 | 0.5073 |
| 500 | −59.40 | 140.16 | 4.6316 | 2.7667 | 0.5161 |
| 600 | −101.57 | 164.30 | 5.1423 | 2.8321 | 0.5283 |
| 700 | −147.82 | 188.90 | 5.5822 | 2.8739 | 0.5360 |
| 800 | −197.62 | 213.80 | 5.9679 | 2.9020 | 0.5413 |
| 900 | −250.56 | 238.89 | 6.3109 | 2.9218 | 0.5450 |
| 1000 | −306.29 | 264.14 | 6.6196 | 2.9362 | 0.5477 |

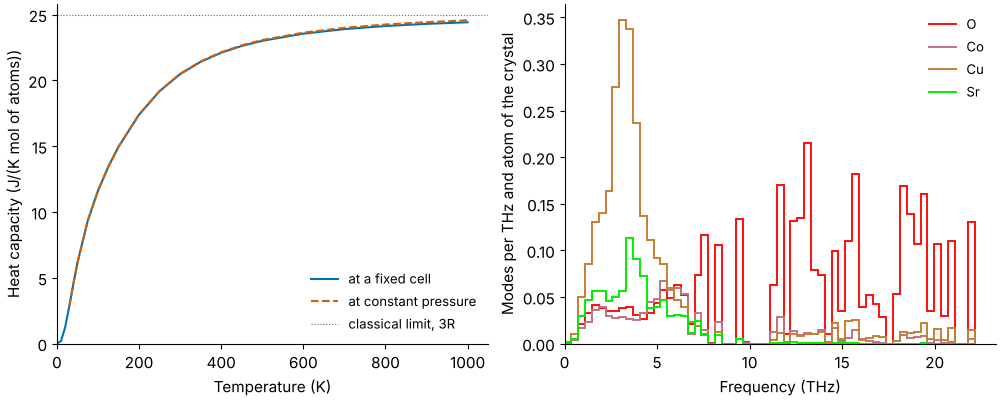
The lattice's heat capacity in S185 (left), and the density of the phonons from which it comes, divided among the elements by their shares of each mode's kinetic energy (right).

#### Stiffness

The cell was strained by ±0.6% in each of the six Voigt directions, with shears as engineering strains, and its atoms were relaxed each time. x, y and z are the Cartesian axes in which the conventional cell's unit vectors are a = (−1.000, 0.000, 0.000), b = (−0.004, −0.017, −1.000), c = (−0.032, −0.999, 0.000). Stresses are in GPa, and positive in tension.

| Strain | xx | yy | zz | yz | xz | xy | Energy (meV/atom) | Largest shift (Å) |
| --- | --- | --- | --- | --- | --- | --- | --- | --- |
| +xx | 0.592 | 0.375 | 0.374 | −0.034 | 0.039 | 0.023 | 0.163 | 0.018 |
| −xx | −0.591 | −0.381 | −0.382 | 0.030 | −0.050 | −0.027 | 0.163 | 0.019 |
| +yy | 0.373 | 0.588 | 0.432 | −0.031 | 0.004 | 0.017 | 0.162 | 0.014 |
| −yy | −0.387 | −0.594 | −0.447 | 0.032 | −0.003 | −0.019 | 0.163 | 0.015 |
| +zz | 0.375 | 0.433 | 0.571 | −0.049 | −0.022 | 0.013 | 0.157 | 0.029 |
| −zz | −0.385 | −0.447 | −0.570 | 0.047 | 0.022 | −0.013 | 0.156 | 0.029 |
| +yz | −0.032 | −0.030 | −0.047 | 0.132 | 0.014 | −0.022 | 0.037 | 0.009 |
| −yz | 0.035 | 0.032 | 0.048 | −0.135 | −0.016 | 0.023 | 0.037 | 0.008 |
| +xz | 0.047 | 0.008 | −0.018 | 0.012 | 0.098 | −0.020 | 0.028 | 0.015 |
| −xz | −0.039 | −0.001 | 0.024 | −0.016 | −0.101 | 0.022 | 0.028 | 0.014 |
| +xy | 0.026 | 0.018 | 0.013 | −0.022 | −0.021 | 0.116 | 0.032 | 0.011 |
| −xy | −0.023 | −0.018 | −0.013 | 0.023 | 0.021 | −0.115 | 0.032 | 0.012 |

Each column of the stiffness is the difference between two such stresses over 0.012. So C₁₁ = (0.592 − (−0.591))/0.012 = 98.6 GPa. Making the matrix symmetric and giving it the relaxed structure's symmetry changes no entry by more than 0.2 GPa.

| C (GPa) | xx | yy | zz | yz | xz | xy |
| --- | --- | --- | --- | --- | --- | --- |
| xx | 98.6 | 63.2 | 63.2 | −5.4 | 7.3 | 4.1 |
| yy | 63.2 | 98.5 | 73.3 | −5.2 | 0.7 | 3.0 |
| zz | 63.2 | 73.3 | 95.1 | −8.0 | −3.6 | 2.2 |
| yz | −5.4 | −5.2 | −8.0 | 22.3 | 2.4 | −3.7 |
| xz | 7.3 | 0.7 | −3.6 | 2.4 | 16.6 | −3.5 |
| xy | 4.1 | 3.0 | 2.2 | −3.7 | −3.5 | 19.3 |

Its least eigenvalue is 11.5 GPa, so it resists every strain. Its inverse is the compliance S, and one over the sum of S's upper left nine entries is the static bulk modulus under even pressure, 74.2 GPa.

#### Grüneisen parameters

The force constants were calculated again in each of the twelve strained cells. A mode with eigenvector e and angular frequency ω then has γᵢ = −⟨e|∂D/∂εᵢ|e⟩/(2ω²) = −∂ln ω/∂εᵢ, where D is the dynamical matrix, and its volume parameter is the mean of γ along x, y and z. The optical modes at Γ are these. Modes within 0.005 THz share their mean. No separate long-range electric term is added to the phonons, so the splitting of longitudinal from transverse optical modes is missing at Γ and rough near it.

| Mode | THz | Mostly | γ xx | γ yy | γ zz | γ volume |
| --- | --- | --- | --- | --- | --- | --- |
| 4 | 1.12 | Cu 60% | −8.23 | −7.69 | −6.33 | −7.42 |
| 5 | 1.58 | Cu 61% | −0.68 | −3.95 | −3.41 | −2.68 |
| 6 | 1.99 | Sr 36% | −2.29 | −1.63 | −1.54 | −1.82 |
| 7 | 2.37 | Cu 42% | −0.81 | −0.63 | 0.01 | −0.48 |
| 8 | 2.68 | Cu 70% | −0.17 | −0.98 | −0.15 | −0.43 |
| 9 | 2.79 | Cu 75% | 0.85 | 0.44 | 1.03 | 0.77 |
| 10 | 2.93 | Cu 61% | −0.39 | −0.33 | −0.23 | −0.32 |
| 11 | 3.06 | Cu 84% | 0.78 | 0.74 | 0.71 | 0.74 |
| 12 | 3.19 | Cu 84% | −0.38 | 0.57 | 0.50 | 0.23 |
| 13 | 3.23 | Cu 74% | −0.27 | −0.07 | 0.24 | −0.03 |
| 14 | 3.36 | Cu 66% | −0.36 | 0.26 | −0.20 | −0.10 |
| 15 | 3.43 | Cu 38% | 0.00 | 0.64 | 0.52 | 0.39 |
| 16 | 3.53 | Cu 67% | 0.45 | 0.17 | 0.28 | 0.30 |
| 17 | 3.71 | Cu 50% | 0.77 | 0.40 | 0.54 | 0.57 |
| 18 | 3.78 | Cu 57% | −0.65 | −0.42 | −0.18 | −0.42 |
| 19 | 3.89 | Cu 85% | −0.10 | 1.09 | 1.20 | 0.73 |
| 20 | 4.14 | Cu 69% | 0.04 | −0.34 | −0.02 | −0.11 |
| 21 | 4.29 | Sr 40% | 0.69 | 0.83 | 0.87 | 0.80 |
| 22 | 4.61 | Cu 53% | 0.16 | 0.84 | 1.16 | 0.72 |
| 23 | 4.71 | Cu 52% | −0.44 | −0.23 | −0.21 | −0.29 |
| 24 | 5.02 | Cu 63% | 0.18 | 1.20 | 0.85 | 0.75 |
| 25 | 5.25 | Sr 37% | 1.08 | 0.92 | 0.76 | 0.92 |
| 26 | 5.36 | O 28% | 0.79 | 0.89 | 1.00 | 0.89 |
| 27 | 5.49 | Co 41% | 0.55 | 0.14 | 0.19 | 0.30 |
| 28 | 6.27 | Co 39% | 0.99 | 0.66 | 0.46 | 0.70 |
| 29 | 6.43 | O 34% | 1.30 | 1.64 | 1.51 | 1.48 |
| 30 | 6.71 | O 36% | 0.46 | 0.98 | 1.20 | 0.88 |
| 31 | 7.21 | O 44% | 0.30 | 0.46 | 1.08 | 0.62 |
| 32 | 7.64 | O 84% | 0.76 | 1.45 | 0.90 | 1.04 |
| 33 | 8.18 | O 70% | 0.38 | 1.26 | 2.68 | 1.44 |
| 34 | 9.59 | O 89% | 0.64 | 1.42 | 1.11 | 1.06 |
| 35 | 11.40 | O 75% | 1.62 | 0.70 | 0.43 | 0.92 |
| 36 | 11.56 | O 84% | 2.31 | 0.62 | 1.67 | 1.53 |
| 37 | 12.51 | O 79% | 1.32 | 1.06 | 0.30 | 0.89 |
| 38 | 12.70 | O 90% | 0.98 | 0.62 | 1.16 | 0.92 |
| 39 | 13.00 | O 84% | 1.23 | 1.55 | 0.60 | 1.13 |
| 40 | 13.31 | O 96% | 1.48 | 0.93 | 0.61 | 1.01 |
| 41 | 13.61 | O 66% | 1.40 | 0.40 | 0.26 | 0.69 |
| 42 | 14.44 | O 76% | 0.52 | 1.46 | 1.35 | 1.11 |
| 43 | 14.85 | O 88% | 0.75 | 0.81 | 0.92 | 0.83 |
| 44 | 15.47 | O 73% | 0.98 | 0.80 | 0.73 | 0.84 |
| 45 | 15.93 | O 81% | 1.00 | 0.93 | 0.95 | 0.96 |
| 46 | 17.04 | O 77% | 1.53 | 0.87 | 0.66 | 1.02 |
| 47 | 17.98 | O 92% | 1.02 | 0.69 | 0.75 | 0.82 |
| 48 | 18.31 | O 88% | 0.86 | 0.85 | 0.88 | 0.86 |
| 49 | 18.58 | O 94% | 0.48 | 1.05 | 1.18 | 0.90 |
| 50 | 19.02 | O 87% | 0.64 | 0.82 | 0.94 | 0.80 |
| 51 | 19.25 | O 82% | 0.64 | 0.83 | 0.71 | 0.73 |
| 52 | 20.25 | O 85% | 0.28 | 0.73 | 0.93 | 0.65 |
| 53 | 20.82 | O 85% | 0.49 | 1.01 | 1.09 | 0.86 |
| 54 | 22.03 | O 87% | 0.39 | 0.18 | 0.08 | 0.22 |

Over the whole mesh, with the branches numbered by frequency at each wave vector:

| Branch | Range (THz) | Mean γ | Its standard deviation | Heat capacity at 300 K (k) | Mostly |
| --- | --- | --- | --- | --- | --- |
| 1 | 0.19 to 1.43 | −4.77 | 2.26 | 0.998 | Cu 41% |
| 2 | 0.25 to 1.68 | −2.03 | 1.03 | 0.996 | Cu 45% |
| 3 | 0.55 to 1.82 | −1.74 | 0.94 | 0.995 | Cu 48% |
| 4 | 1.14 to 1.98 | −1.18 | 0.92 | 0.993 | Cu 52% |
| 5 | 1.59 to 2.19 | −0.83 | 0.59 | 0.992 | Cu 52% |
| 6 | 1.92 to 2.43 | −0.53 | 0.46 | 0.990 | Cu 53% |
| 7 | 2.10 to 2.64 | −0.32 | 0.35 | 0.988 | Cu 59% |
| 8 | 2.29 to 2.72 | −0.20 | 0.29 | 0.986 | Cu 65% |
| 9 | 2.60 to 2.87 | −0.12 | 0.33 | 0.984 | Cu 72% |
| 10 | 2.68 to 3.03 | 0.02 | 0.37 | 0.983 | Cu 72% |
| 11 | 2.84 to 3.13 | −0.02 | 0.34 | 0.981 | Cu 72% |
| 12 | 2.96 to 3.25 | −0.07 | 0.33 | 0.980 | Cu 75% |
| 13 | 3.09 to 3.37 | −0.06 | 0.28 | 0.978 | Cu 74% |
| 14 | 3.24 to 3.45 | 0.00 | 0.25 | 0.976 | Cu 71% |
| 15 | 3.31 to 3.58 | 0.13 | 0.27 | 0.975 | Cu 69% |
| 16 | 3.48 to 3.67 | 0.24 | 0.30 | 0.973 | Cu 60% |
| 17 | 3.55 to 3.80 | 0.31 | 0.36 | 0.972 | Cu 61% |
| 18 | 3.66 to 4.00 | 0.29 | 0.31 | 0.969 | Cu 63% |
| 19 | 3.83 to 4.08 | 0.47 | 0.26 | 0.967 | Cu 63% |
| 20 | 3.96 to 4.24 | 0.46 | 0.32 | 0.965 | Cu 56% |
| 21 | 4.11 to 4.43 | 0.68 | 0.36 | 0.962 | Cu 49% |
| 22 | 4.31 to 4.77 | 0.63 | 0.34 | 0.956 | Cu 49% |
| 23 | 4.62 to 5.05 | 0.64 | 0.33 | 0.952 | Cu 46% |
| 24 | 4.72 to 5.31 | 0.65 | 0.26 | 0.948 | Cu 40% |
| 25 | 5.02 to 5.44 | 0.68 | 0.22 | 0.943 | Cu 35% |
| 26 | 5.31 to 5.68 | 0.66 | 0.20 | 0.938 | Cu 32% |
| 27 | 5.50 to 5.89 | 0.66 | 0.26 | 0.933 | Co 31% |
| 28 | 5.78 to 6.29 | 0.86 | 0.30 | 0.926 | O 30% |
| 29 | 6.02 to 6.49 | 0.88 | 0.19 | 0.919 | O 32% |
| 30 | 6.38 to 6.91 | 1.10 | 0.27 | 0.911 | O 30% |
| 31 | 7.05 to 7.28 | 0.61 | 0.12 | 0.897 | O 49% |
| 32 | 7.48 to 7.77 | 1.09 | 0.08 | 0.885 | O 77% |
| 33 | 8.13 to 8.45 | 1.38 | 0.06 | 0.866 | O 70% |
| 34 | 9.37 to 9.63 | 1.11 | 0.05 | 0.827 | O 91% |
| 35 | 11.32 to 11.68 | 1.17 | 0.14 | 0.761 | O 81% |
| 36 | 11.51 to 11.93 | 1.23 | 0.17 | 0.753 | O 80% |
| 37 | 12.19 to 12.56 | 0.92 | 0.04 | 0.729 | O 84% |
| 38 | 12.52 to 12.94 | 0.97 | 0.06 | 0.715 | O 88% |
| 39 | 12.89 to 13.21 | 1.04 | 0.07 | 0.704 | O 91% |
| 40 | 13.10 to 13.45 | 0.90 | 0.09 | 0.695 | O 88% |
| 41 | 13.52 to 14.10 | 0.70 | 0.06 | 0.678 | O 73% |
| 42 | 14.36 to 14.86 | 1.08 | 0.06 | 0.648 | O 72% |
| 43 | 14.85 to 15.47 | 0.87 | 0.04 | 0.623 | O 80% |
| 44 | 15.45 to 15.77 | 0.92 | 0.05 | 0.610 | O 79% |
| 45 | 15.68 to 16.03 | 1.00 | 0.07 | 0.600 | O 84% |
| 46 | 16.26 to 17.19 | 0.89 | 0.09 | 0.568 | O 82% |
| 47 | 17.98 to 18.40 | 0.90 | 0.08 | 0.517 | O 89% |
| 48 | 18.19 to 18.68 | 0.80 | 0.11 | 0.507 | O 89% |
| 49 | 18.60 to 19.07 | 0.79 | 0.10 | 0.494 | O 88% |
| 50 | 18.99 to 19.41 | 0.79 | 0.09 | 0.480 | O 84% |
| 51 | 19.24 to 19.74 | 0.85 | 0.13 | 0.471 | O 85% |
| 52 | 19.85 to 20.44 | 0.75 | 0.11 | 0.448 | O 84% |
| 53 | 20.58 to 20.90 | 0.78 | 0.10 | 0.427 | O 86% |
| 54 | 21.99 to 22.19 | 0.20 | 0.01 | 0.387 | O 87% |

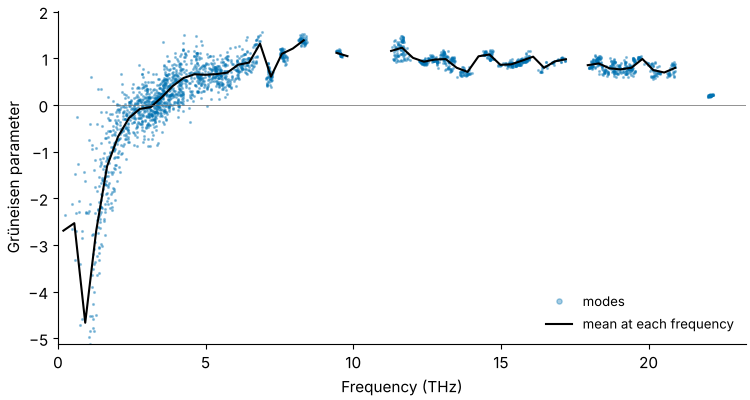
The volume Grüneisen parameters of 2,500 modes of S185 picked at random from the mesh, of which 18 lie outside the plot. A positive one softens as the crystal swells. Modes with a negative one hold 25.9% of the heat capacity at 300 K.

#### Expansion to first order

Warming at a fixed cell builds up a thermal pressure, positive in compression, whose slope with temperature is Σ c·γᵢ/V over the modes, where c is a mode's heat capacity. Letting the cell yield turns that into α = S·Σ c·γ/V. At 300 K, Cv = 2.4624 k per atom and V = 14.668 Å³ per atom, so Cv/V = 2.3178 MPa/K.

| Direction | γ, weighted by heat capacity | Thermal pressure's slope (MPa/K) | α (10⁻⁶/K) |
| --- | --- | --- | --- |
| xx | 0.244 | 0.567 | −0.29 |
| yy | 0.203 | 0.471 | −3.66 |
| zz | 0.320 | 0.741 | 11.45 |
| yz | 0.009 | 0.022 | 4.07 |
| xz | 0.065 | 0.150 | 12.83 |
| xy | 0.044 | 0.103 | 7.80 |

The first three add up to a volume coefficient of 7.5×10⁻⁶/K, and the shears are engineering strains. The tensor's principal values are −6.5, −0.9, 14.9×10⁻⁶/K. Zero-point motion alone swells the static cell by 0.54% in volume. The heat capacity at constant pressure adds T·V·α·C·α, which is 0.0030 k per atom at 300 K.

| T (K) | γ = αBV/Cv | α along a (10⁻⁶/K) | along b | along c | α volume | Volume over the static one (%) | Cp (J/(K mol of atoms)) |
| --- | --- | --- | --- | --- | --- | --- | --- |
| 30 | −1.205 | −0.76 | 0.58 | −4.95 | −5.15 | 0.535 | 2.800 |
| 40 | −0.817 | −1.66 | 2.03 | −5.93 | −5.64 | 0.530 | 4.521 |
| 50 | −0.589 | −2.44 | 3.41 | −6.34 | −5.51 | 0.524 | 6.130 |
| 75 | −0.291 | −3.59 | 6.09 | −6.38 | −4.14 | 0.512 | 9.322 |
| 100 | −0.136 | −3.83 | 7.77 | −6.03 | −2.41 | 0.504 | 11.614 |
| 125 | −0.032 | −3.51 | 8.81 | −5.61 | −0.65 | 0.500 | 13.426 |
| 150 | 0.044 | −2.96 | 9.52 | −5.19 | 1.01 | 0.500 | 14.955 |
| 200 | 0.145 | −1.82 | 10.46 | −4.43 | 3.85 | 0.513 | 17.404 |
| 250 | 0.204 | −0.93 | 11.10 | −3.85 | 5.96 | 0.538 | 19.199 |
| 300 | 0.240 | −0.30 | 11.57 | −3.41 | 7.49 | 0.571 | 20.498 |
| 350 | 0.263 | 0.14 | 11.91 | −3.09 | 8.60 | 0.612 | 21.443 |
| 400 | 0.279 | 0.45 | 12.17 | −2.86 | 9.41 | 0.657 | 22.140 |
| 450 | 0.290 | 0.68 | 12.36 | −2.68 | 10.01 | 0.705 | 22.664 |
| 500 | 0.298 | 0.86 | 12.51 | −2.54 | 10.47 | 0.757 | 23.065 |
| 600 | 0.309 | 1.09 | 12.72 | −2.36 | 11.10 | 0.865 | 23.627 |
| 700 | 0.315 | 1.24 | 12.85 | −2.23 | 11.50 | 0.978 | 23.992 |
| 800 | 0.320 | 1.34 | 12.94 | −2.15 | 11.77 | 1.094 | 24.243 |
| 900 | 0.323 | 1.41 | 13.01 | −2.10 | 11.96 | 1.213 | 24.425 |
| 1000 | 0.325 | 1.46 | 13.05 | −2.05 | 12.10 | 1.334 | 24.562 |

Under 30 K the mesh is too coarse for the few modes that count.

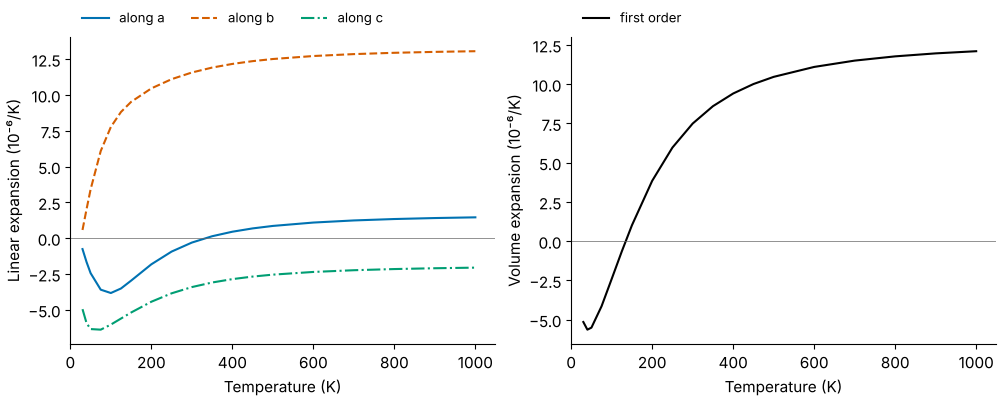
The coefficients of thermal expansion of S185, along the conventional cell's axes to first order (left) and of its volume (right).

#### The quasi-harmonic approximation over volume

At each of these volumes the cell's shape and the atoms were relaxed in the static potential, and the phonons were calculated again. Energies are in meV per atom, the static one being measured from the static minimum.

| Change (%) | Volume (Å³/atom) | Static energy | Static pressure (GPa) | Lowest mode (THz) | Mean (THz) | Phonons' free energy at 0 K | 300 K | 600 K | 900 K | In the fit |
| --- | --- | --- | --- | --- | --- | --- | --- | --- | --- | --- |
| −3.5 | 14.154 | 4.21 | 2.588 | 0.16 | 8.815 | 54.69 | 10.95 | −99.49 | −247.61 | no |
| −2.0 | 14.374 | 1.38 | 1.510 | 0.19 | 8.742 | 54.23 | 10.40 | −100.34 | −248.82 | no |
| −1.0 | 14.521 | 0.34 | 0.753 | 0.19 | 8.681 | 53.85 | 9.89 | −101.18 | −250.03 | no |
| 0.0 | 14.668 | 0.00 | 0.000 | 0.20 | 8.624 | 53.50 | 9.60 | −101.57 | −250.56 | no |
| 1.0 | 14.814 | 0.34 | −0.728 | 0.21 | 8.562 | 53.12 | 9.12 | −102.34 | −251.65 | no |
| 2.0 | 14.961 | 1.32 | −1.416 | 0.22 | 8.496 | 52.70 | 8.46 | −103.47 | −253.30 | no |
| 3.5 | 15.181 | 3.94 | −2.385 | 0.23 | 8.417 | 52.21 | 8.01 | −104.12 | −254.19 | no |
| 5.0 | 15.401 | 7.85 | −3.304 | 0.24 | 8.312 | 51.56 | 6.85 | −106.16 | −257.15 | no |
| 7.0 | 15.694 | 14.90 | −4.373 | 0.24 | 8.198 | 50.85 | 5.76 | −108.01 | −259.84 | no |
| 9.5 | 16.061 | 26.27 | −5.530 | 0.25 | 8.061 | 50.01 | 4.28 | −110.60 | −263.61 | no |

Modes that are imaginary or under 0.1 THz are left out of the sums, and take their entropy with them. So the fit uses the longest run of volumes round the static one in which a real lowest mode keeps a third of its frequency, the share that is left out changes by under 0.05%, the cell relaxed, and the results lie on smooth curves.

Fewer than five volumes remain, or the least free energy lies outside them even at 0 K, so this route gives no value.

#### Error bars

The first-order calculation was repeated with a supercell of 1260 atoms, a mesh of 8×8×8 and strains of ±1.0%. Its lowest mode is 0.25 THz. At 300 K the two runs give the following.

| Run | α along a (10⁻⁶/K) | along b | along c | α volume | γ = αBV/Cv | Static B (GPa) | Cp (J/(K mol of atoms)) | Entropy (J/(K mol of atoms)) |
| --- | --- | --- | --- | --- | --- | --- | --- | --- |
| Main | −0.30 | 11.57 | −3.41 | 7.49 | 0.24 | 74.16 | 20.50 | 27.34 |
| Repeated | 5.65 | 6.77 | −2.25 | 10.10 | 0.32 | 74.16 | 20.50 | 27.34 |

| Value | Source | Arithmetic | Change |
| --- | --- | --- | --- |
| Volume expansion, first order (10⁻⁶/K) | supercell, mesh and strain | 10.10 − 7.49 | 2.61 |
| Grüneisen parameter, αBV/Cv | supercell, mesh and strain | 0.32 − 0.24 | 0.08 |
| Cp (J/(K mol of atoms)) | supercell, mesh and strain | 20.50 − 20.50 | 0.00 |
| Cp (J/(K mol of atoms)) | the expansion's bar | 2 × 2.61/22.35 × 0.02, which is Cp − Cv; 22.35 is the sum of the principal expansions without their signs | 0.00 |
| Vibrational entropy (J/(K mol of atoms)) | supercell, mesh and strain | 27.34 − 27.34 | 0.00 |
| Static bulk modulus (GPa) | supercell, mesh and strain | 74.16 − 74.16 | 0.00 |

A value's bar is the root of the sum of the squares of its changes, and at least one in the last place that is printed.

### The polymorph's values

| At 300 K | Value | Error bar | The bar covers |
| --- | --- | --- | --- |
| Volume expansion, first order (10⁻⁶/K) | 7.5 | ±2.6 | supercell, mesh and strain |
| Grüneisen parameter, αBV/Cv | 0.24 | ±0.08 | supercell, mesh and strain |
| Cp (J/(K mol of atoms)) | 20.50 | ±0.01 | supercell, mesh and strain; the expansion's bar |
| Vibrational entropy (J/(K mol of atoms)) | 27.34 | ±0.01 | supercell, mesh and strain |
| Static bulk modulus (GPa) | 74.2 | ±0.1 | supercell, mesh and strain |
| Cp (J/(g K)) | 0.460 | ±0.001 | supercell, mesh and strain; the expansion's bar |
| Debye temperature of the hot limit, from the mean square frequency (K) | 663 | not calculated | nothing |

The linear expansion of S185 at 300 K, to first order and in 10⁻⁶/K, is:

| Run | Along a | Along b | Along c | Least principal value | Middle | Greatest |
| --- | --- | --- | --- | --- | --- | --- |
| Main | −0.3 | 11.6 | −3.4 | −6.5 | −0.9 | 14.9 |
| Repeated with other settings | 5.7 | 6.8 | −2.3 | −3.1 | 2.6 | 10.7 |

As a test, six supercells were drawn from the harmonic phonons' own distribution of displacements, with zero-point motion. This is the rms force that the harmonic constants miss in them, as a share of the whole, at the first of 100, 300 and 600 K where it passes 40%. The test's supercell is smaller than the phonons', and has harmonic constants of its own. A large share need not shift an element's mean frequency much.

| T (K) | All atoms of S185 | O | Co | Cu | Sr |
| --- | --- | --- | --- | --- | --- |
| 600 | 38% | 37% | 42% | 36% | 38% |

No bar covers anharmonicity beyond the quasi-harmonic level or the functional's error. Over all directions, the two runs' linear expansions of S185 differ by up to 13.5 × 10⁻⁶/K, or 63% of the range of the main run's principal values, so the anisotropy isn't resolved. For S185 the route over volume gave too little to compare with, so the expansion's bar lacks the two theories' difference, which may be its largest part. The potential has no spins, so magnetic order, its heat capacity and its coupling to the lattice are left out. For Co in S185 42% of the rms force isn't harmonic at 600 K, so that element's motion is rough from there. No separate long-range electric term is added to the phonons, so the splitting of longitudinal from transverse optical modes is missing at Γ and rough near it. Values above room temperature assume that the phase survives.

## Inelastic neutron scattering of polymorph S185

The phonons here are calculated in the learned interatomic potential that was used for the structure search.

A neutron that creates a phonon loses that phonon's energy, so the scattering at each momentum transfer Q maps the spectrum. For one mode of angular frequency ω and eigenvector e, the strength is |Σ b·exp(−Q·U·Q/2)·(Q·e)/√m|²·(n + 1)·ħ/(2ω). Σ runs over the primitive cell's N atoms, b is the natural element's coherent scattering length in pymatgen's table, U the atom's mean square displacement, m its mass and n the mode's occupation. The dynamical matrix is taken at Q with the atoms' positions in its phases, so e already holds the phase factor through which the atoms interfere. S(Q, E) is the sum of the strengths in an energy bin, averaged over the directions of Q, and divided by N and by the bin's width. Modes under 0.1 THz are left out.

### Polymorph S185

The phonons are the learned potential's, from a supercell of 3060 atoms. In each of 40 shells of Q, 0.25 1/Å thick, 100 vectors were drawn at random. The table gives S(Q, E) in thousandths of fm² per meV and atom, averaged over ranges of Q in 1/Å. Empty rows are skipped. Below the optical modes the scattering comes from few of the vectors, and is the least sure. Warming fills the low modes, but its thermal factor also weakens every one-phonon line, so the warm spectrum can lie under the cold one at high energies.

| Energy (meV) | 20 K, Q 0 to 2 | 20 K, Q 2 to 4 | 20 K, Q 4 to 6 | 20 K, Q 6 to 8 | 20 K, Q 8 to 10 | 300 K, Q 2 to 10 |
| --- | --- | --- | --- | --- | --- | --- |
| 0.0 to 2.4 | 0.1 | 12.7 | 19.4 | 39.2 | 57.7 | 180.6 |
| 2.4 to 4.8 | 2.1 | 36.8 | 103.4 | 185.0 | 256.5 | 481.2 |
| 4.8 to 7.2 | 4.3 | 49.8 | 138.2 | 255.4 | 350.3 | 481.1 |
| 7.2 to 9.5 | 4.8 | 42.9 | 119.7 | 206.4 | 300.1 | 316.0 |
| 9.5 to 11.9 | 5.5 | 45.4 | 115.1 | 217.4 | 306.5 | 258.2 |
| 11.9 to 14.3 | 6.8 | 50.9 | 133.2 | 239.4 | 349.3 | 247.8 |
| 14.3 to 16.7 | 4.7 | 37.9 | 96.0 | 176.3 | 256.5 | 163.0 |
| 16.7 to 19.1 | 1.9 | 17.4 | 45.9 | 82.6 | 122.2 | 71.0 |
| 19.1 to 21.5 | 2.2 | 17.0 | 43.1 | 80.6 | 108.0 | 59.3 |
| 21.5 to 23.9 | 1.8 | 15.1 | 37.3 | 73.0 | 99.1 | 51.4 |
| 23.9 to 26.3 | 1.4 | 11.1 | 27.8 | 54.4 | 71.9 | 36.1 |
| 26.3 to 28.6 | 1.0 | 6.8 | 18.2 | 33.5 | 46.6 | 21.7 |
| 28.6 to 31.0 | 0.7 | 6.2 | 16.3 | 28.1 | 39.5 | 16.5 |
| 31.0 to 33.4 | 1.0 | 7.4 | 19.8 | 35.2 | 46.0 | 21.3 |
| 33.4 to 35.8 | 1.1 | 6.2 | 15.9 | 31.5 | 41.3 | 15.7 |
| 38.2 to 40.6 | 1.3 | 7.2 | 18.8 | 34.2 | 45.6 | 18.7 |
| 45.3 to 47.7 | 0.5 | 4.3 | 11.6 | 17.5 | 26.7 | 9.7 |
| 47.7 to 50.1 | 1.0 | 6.2 | 15.7 | 29.3 | 44.1 | 15.0 |
| 50.1 to 52.5 | 0.9 | 6.9 | 16.9 | 32.6 | 45.2 | 16.1 |
| 52.5 to 54.9 | 1.9 | 10.8 | 29.7 | 52.2 | 78.7 | 27.3 |
| 54.9 to 57.3 | 0.9 | 6.5 | 15.6 | 27.9 | 41.4 | 14.1 |
| 57.3 to 59.7 | 0.2 | 1.4 | 3.1 | 4.8 | 8.5 | 2.7 |
| 59.7 to 62.0 | 0.6 | 4.3 | 10.2 | 17.4 | 28.6 | 9.6 |
| 62.0 to 64.4 | 0.9 | 5.4 | 13.5 | 24.3 | 37.6 | 12.3 |
| 64.4 to 66.8 | 1.3 | 6.9 | 18.0 | 28.5 | 47.1 | 15.0 |
| 66.8 to 69.2 | 0.3 | 2.1 | 5.0 | 9.1 | 13.7 | 4.4 |
| 69.2 to 71.6 | 0.3 | 1.8 | 5.3 | 8.3 | 14.8 | 4.3 |
| 74.0 to 76.4 | 1.0 | 6.3 | 15.9 | 26.1 | 44.2 | 14.7 |
| 76.4 to 78.8 | 0.9 | 5.8 | 13.2 | 24.2 | 38.0 | 12.6 |
| 78.8 to 81.1 | 1.1 | 6.4 | 16.8 | 28.6 | 41.5 | 14.4 |
| 81.1 to 83.5 | 0.4 | 2.5 | 6.4 | 10.1 | 16.9 | 5.3 |
| 83.5 to 85.9 | 0.5 | 2.3 | 6.5 | 11.5 | 16.6 | 5.6 |
| 85.9 to 88.3 | 0.5 | 2.4 | 5.8 | 10.3 | 17.6 | 5.3 |
| 90.7 to 93.1 | 0.7 | 3.1 | 7.3 | 14.1 | 20.4 | 6.1 |

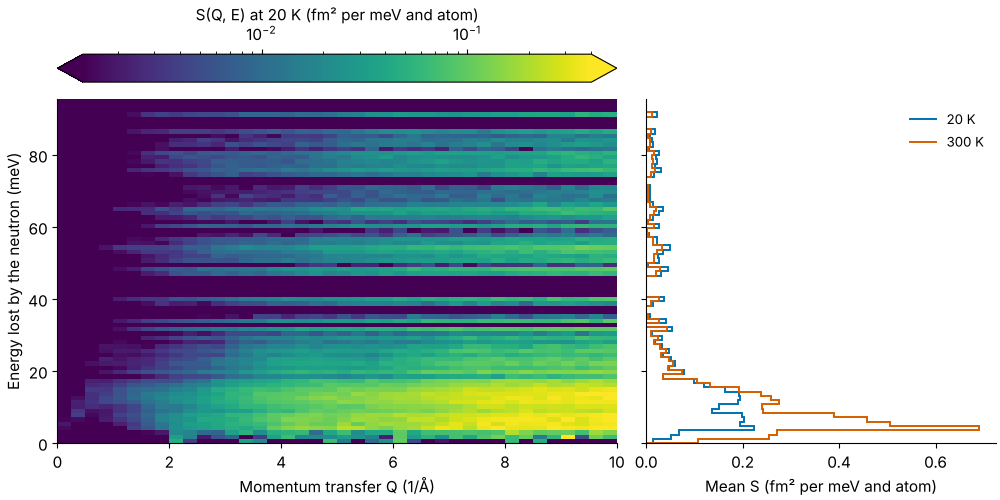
The coherent one-phonon scattering by a powder of S185 at 20 K (left, on a logarithmic scale), and its mean over Q from 2 to 10 1/Å at two temperatures (right). The speckle comes from sampling 100 vectors in each shell of Q.

These are the peaks of the mean spectrum at 20 K. A peak is a bin, 1.19 meV wide, that stands over three combined standard errors above the dip between it and any higher one. The search starts after the first bin that lies wholly above 0.1 THz, and at most the ten highest are listed.

| Energy (meV) | THz | S (fm² per meV and atom) | Standard error of S over ten batches of directions |
| --- | --- | --- | --- |
| 4.2 | 1.01 | 0.2228 | ±0.0074 |
| 12.5 | 3.03 | 0.1939 | ±0.0046 |
| 19.7 | 4.76 | 0.0776 | ±0.0019 |
| 22.1 | 5.34 | 0.0605 | ±0.0017 |
| 25.7 | 6.20 | 0.0476 | ±0.0015 |
| 31.6 | 7.65 | 0.0542 | ±0.0015 |
| 34.0 | 8.22 | 0.0406 | ±0.0009 |
| 40.0 | 9.67 | 0.0379 | ±0.0010 |
| 48.3 | 11.68 | 0.0449 | ±0.0007 |
| 54.3 | 13.13 | 0.0501 | ±0.0010 |

### Limits

As a test, six supercells were drawn from the harmonic phonons' own distribution of displacements, with zero-point motion. This is the rms force that the harmonic constants miss in them, as a share of the whole, at the first of 100, 300 and 600 K where it passes 40%. The test's supercell is smaller than the phonons', and has harmonic constants of its own. A large share need not shift an element's mean frequency much.

| T (K) | All atoms of S185 | O | Co | Cu | Sr |
| --- | --- | --- | --- | --- | --- |
| 600 | 38% | 37% | 42% | 36% | 38% |

The bars cover the sampling alone. Incoherent scattering, absorption, scattering by several phonons and the modes' widths are left out, as is which Q and E an instrument can reach. For Co in S185 42% of the rms force isn't harmonic at 600 K, so that element's motion is rough from there. No separate long-range electric term is added to the phonons, so the splitting of longitudinal from transverse optical modes is missing at Γ and rough near it. The potential has no spins, and magnetic scattering is left out.

## Powder patterns and thermal motion of polymorph S185

DFT here is VASP in r²SCAN+rVV10.

The phonons here are calculated in the learned interatomic potential that was used for the structure search.

A powder pattern is how a laboratory would recognise the phase. The lines' places follow from the cell by Bragg's law, λ = 2d sin θ, and their strengths from the structure factor F = Σ f·exp(−2π² g·U·g)·exp(2πi g·r), summed over the atoms. Here g is the reciprocal vector of length 1/d, r an atom's place, U its tensor of mean square displacements, and f its scattering strength. For X-rays f starts at the atomic number and falls with sin θ/λ, and for neutrons it's a fixed length, which doesn't grow with the atomic number. Both come from standard tables for neutral, natural atoms. The wavelength is set to λ = 1.5406 Å (copper Kα₁) throughout.

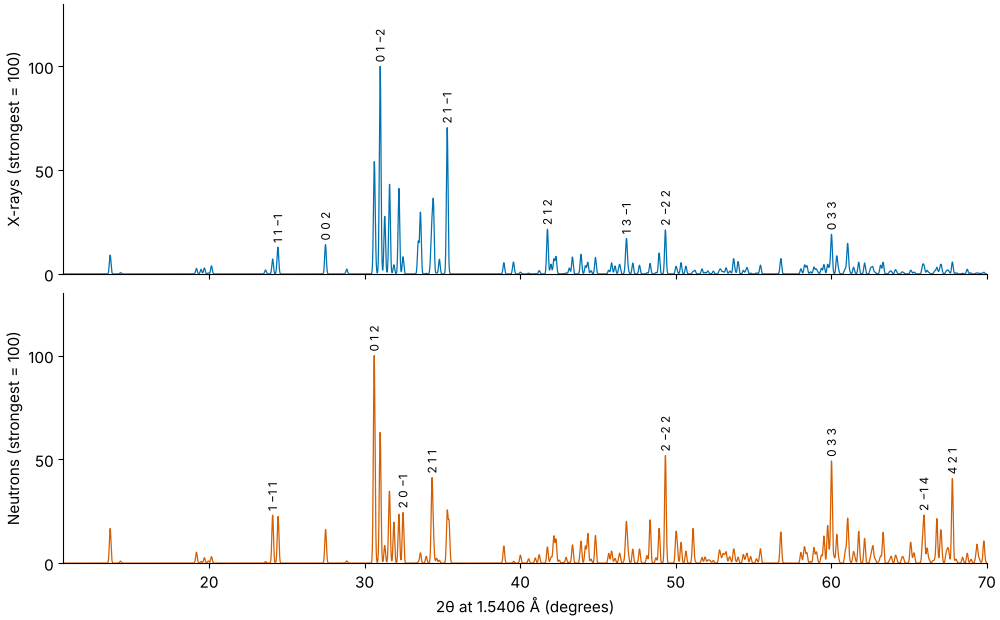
The calculated powder pattern of S185, for X-rays (top) and neutrons (bottom). Lines are given a full width of 0.12°, and some strong peaks are labelled, in the conventional cell of S185, by the reflection that adds the most at their top.

### Polymorph S185

DFT's static cell, in P1, has a = 6.181, b = 6.453 and c = 6.490 Å, with α = 89.1°, β = 88.2° and γ = 89.5°. The thermal strain comes from the learned potential's phonons in twelve strained cells. To first order it is the elastic compliance times Σ E·γ/V, where E is a mode's energy with its zero-point part, γ its Grüneisen tensor and V the volume. At 300 K that gives 0.12%, 0.46% and 0.00% along a, b and c. The cell then has a = 6.188, b = 6.483 and c = 6.490 Å, with α = 89.1°, β = 88.0° and γ = 89.3°, which is 0.6% larger in volume. The fractional coordinates are left as DFT's.

#### Thermal motion

An atom of mass m has U = Σ E·e·e*/(m·ω²), averaged over the mesh's wave vectors and summed over the branches, where E is a mode's energy with its zero-point part and e the atom's part of its eigenvector. These come from the learned potential's harmonic phonons, on a mesh of 10×10×10. A finite mesh misses a little of the longest waves' motion. At 300 K the distinct sites have the following, in Å², with B = 8π²U for the mean.

| Element and Wyckoff letter | x | y | z | Least U | Middle | Greatest | Mean U | B |
| --- | --- | --- | --- | --- | --- | --- | --- | --- |
| O a | 0.8796 | 0.7252 | 0.3397 | 0.0127 | 0.0151 | 0.0190 | 0.0156 | 1.23 |
| O a | 0.6338 | 0.3418 | 0.1088 | 0.0102 | 0.0148 | 0.0171 | 0.0140 | 1.11 |
| O a | 0.3869 | 0.9288 | 0.1265 | 0.0121 | 0.0146 | 0.0186 | 0.0151 | 1.19 |
| O a | 0.8842 | 0.0976 | 0.6592 | 0.0104 | 0.0134 | 0.0195 | 0.0144 | 1.14 |
| O a | 0.0896 | 0.7052 | 0.7175 | 0.0094 | 0.0148 | 0.0455 | 0.0232 | 1.83 |
| O a | 0.1366 | 0.2742 | 0.0650 | 0.0095 | 0.0152 | 0.0177 | 0.0141 | 1.12 |
| O a | 0.3072 | 0.2956 | 0.4766 | 0.0095 | 0.0132 | 0.0191 | 0.0140 | 1.10 |
| O a | 0.5547 | 0.7473 | 0.7056 | 0.0097 | 0.0133 | 0.0165 | 0.0132 | 1.04 |
| Co a | 0.3845 | 0.2087 | 0.2202 | 0.0099 | 0.0115 | 0.0166 | 0.0127 | 1.00 |
| Co a | 0.8380 | 0.8149 | 0.6252 | 0.0095 | 0.0104 | 0.0167 | 0.0122 | 0.96 |
| Cu a | 0.6345 | 0.8179 | 0.2217 | 0.0130 | 0.0136 | 0.0198 | 0.0155 | 1.22 |
| Cu a | 0.5850 | 0.5596 | 0.9245 | 0.0133 | 0.0135 | 0.0181 | 0.0150 | 1.18 |
| Cu a | 0.1153 | 0.5085 | 0.9125 | 0.0104 | 0.0151 | 0.0177 | 0.0144 | 1.14 |
| Cu a | 0.4071 | 0.5370 | 0.5784 | 0.0107 | 0.0150 | 0.0204 | 0.0154 | 1.21 |
| Cu a | 0.1379 | 0.8112 | 0.2279 | 0.0136 | 0.0170 | 0.0175 | 0.0160 | 1.27 |
| Cu a | 0.7732 | 0.2144 | 0.8899 | 0.0116 | 0.0146 | 0.0194 | 0.0152 | 1.20 |
| Sr a | 0.2785 | 0.0347 | 0.7658 | 0.0099 | 0.0133 | 0.0139 | 0.0123 | 0.97 |
| Sr a | 0.9117 | 0.3491 | 0.3790 | 0.0096 | 0.0125 | 0.0218 | 0.0147 | 1.16 |

| T (K) | Mean U of O | Mean U of Co | Mean U of Cu | Mean U of Sr |
| --- | --- | --- | --- | --- |
| 0 | 0.0038 | 0.0021 | 0.0025 | 0.0020 |
| 100 | 0.0066 | 0.0047 | 0.0056 | 0.0049 |
| 200 | 0.0109 | 0.0085 | 0.0103 | 0.0091 |
| 300 | 0.0154 | 0.0124 | 0.0152 | 0.0135 |
| 400 | 0.0202 | 0.0164 | 0.0202 | 0.0179 |
| 600 | 0.0298 | 0.0245 | 0.0302 | 0.0268 |
| 900 | 0.0443 | 0.0367 | 0.0452 | 0.0401 |

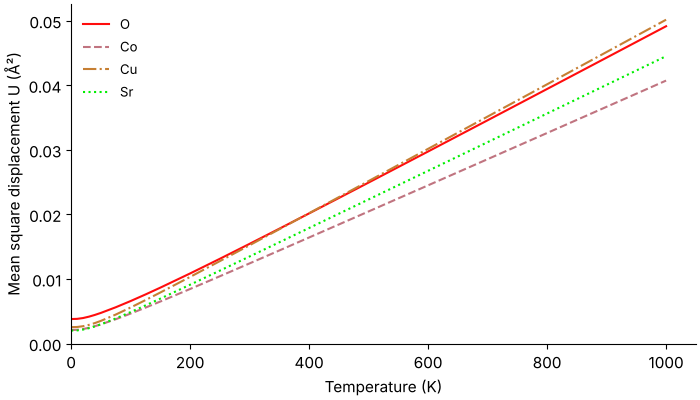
The harmonic mean square displacement along one direction in S185, averaged over directions and over each element's atoms. What remains at 0 K is zero-point motion.

#### The strongest X-ray line, worked through

For 2 1 −1, d = 2.5397 Å, so 2θ = 35.31° and sin θ/λ = 0.1969 per Å. Each element's sum is over its atoms in the calculated cell of 18, and holds their phases and thermal factors.

| Element | f (electrons) | Sum, real part | Imaginary part |
| --- | --- | --- | --- |
| O | 5.68 | −1.755 | 3.338 |
| Co | 21.20 | 0.688 | −1.687 |
| Cu | 23.65 | 2.794 | −4.837 |
| Sr | 30.13 | 0.699 | −1.773 |

Adding f times each sum gives |F| = 206.1 electrons. The line's strength is |F|² times the number of equivalent reflections, 2, times the Lorentz and polarisation factor (1 + cos²2θ)/(sin²θ·cos θ) = 19.0. Neutrons have the same form without the factor 1 + cos²2θ.

#### Lines

From 2θ = 3.1° to 70°, 209 distinct reflections reach 1% of the strongest for X-rays or for neutrons. These are the 150 strongest. Reflections that overlap are listed apart.

| h k l | d (Å) | 2θ (°) | Equivalents | X-ray F (electrons) | X-ray strength (strongest = 100) | Neutron F (fm) | Neutron strength (strongest = 100) |
| --- | --- | --- | --- | --- | --- | --- | --- |
| 0 0 1 | 6.4857 | 13.64 | 2 | 18.8 | 6.1 | 8.8 | 15.0 |
| 0 1 0 | 6.4816 | 13.65 | 2 | 20.0 | 6.9 | 9.5 | 17.5 |
| 0 1 1 | 4.6206 | 19.19 | 2 | 21.1 | 3.8 | 10.2 | 10.2 |
| 1 1 0 | 4.5025 | 19.70 | 2 | 22.5 | 4.1 | 7.3 | 5.0 |
| 1 0 −1 | 4.4018 | 20.16 | 2 | 26.8 | 5.5 | 8.2 | 6.1 |
| 1 −1 1 | 3.6911 | 24.09 | 2 | 43.8 | 10.2 | 26.5 | 44.6 |
| −1 1 1 | 3.6442 | 24.41 | 2 | 40.6 | 8.5 | 7.5 | 3.5 |
| 1 1 −1 | 3.6387 | 24.44 | 2 | 46.2 | 11.0 | 25.7 | 40.8 |
| 0 0 2 | 3.2429 | 27.48 | 2 | 59.6 | 14.3 | 14.5 | 10.3 |
| 0 2 0 | 3.2408 | 27.50 | 2 | 38.4 | 5.9 | 20.8 | 21.4 |
| 0 1 2 | 2.9183 | 30.61 | 2 | 87.9 | 24.8 | 48.2 | 93.5 |
| 0 2 1 | 2.9172 | 30.62 | 2 | 110.3 | 39.0 | 47.2 | 89.5 |
| 1 0 2 | 2.9128 | 30.67 | 2 | 80.1 | 20.5 | 21.7 | 18.9 |
| 1 2 0 | 2.8854 | 30.97 | 2 | 64.9 | 13.2 | 20.6 | 16.7 |
| 0 1 −2 | 2.8823 | 31.00 | 2 | 154.1 | 74.1 | 38.7 | 58.9 |
| 0 2 −1 | 2.8812 | 31.01 | 2 | 137.1 | 58.6 | 36.0 | 50.8 |
| 1 −2 0 | 2.8559 | 31.30 | 2 | 113.4 | 39.3 | 20.6 | 16.4 |
| 1 0 −2 | 2.8328 | 31.56 | 2 | 33.9 | 3.4 | 19.6 | 14.6 |
| 2 0 1 | 2.8285 | 31.61 | 2 | 140.4 | 59.0 | 38.8 | 57.0 |
| 2 1 0 | 2.8044 | 31.89 | 2 | 45.9 | 6.2 | 32.0 | 38.1 |
| 2 −1 0 | 2.7773 | 32.21 | 2 | 142.5 | 58.4 | 35.3 | 45.6 |
| 2 0 −1 | 2.7551 | 32.47 | 2 | 64.5 | 11.7 | 36.2 | 47.2 |
| 1 1 2 | 2.6767 | 33.45 | 2 | 90.2 | 21.5 | 5.5 | 1.0 |
| 1 2 1 | 2.6657 | 33.59 | 2 | 126.2 | 41.8 | 16.9 | 9.6 |
| 1 −1 2 | 2.6374 | 33.96 | 2 | 13.0 | 0.4 | 13.8 | 6.3 |
| 1 −2 1 | 2.6156 | 34.26 | 2 | 47.0 | 5.6 | 7.2 | 1.7 |
| −1 2 1 | 2.6118 | 34.31 | 2 | 71.9 | 13.0 | 11.7 | 4.5 |
| 2 1 1 | 2.6099 | 34.33 | 2 | 78.6 | 15.4 | 44.8 | 65.1 |
| 1 2 −1 | 2.6078 | 34.36 | 2 | 16.9 | 0.7 | 13.9 | 6.3 |
| −1 1 2 | 2.6032 | 34.42 | 2 | 136.8 | 46.5 | 25.5 | 20.9 |
| 1 1 −2 | 2.5883 | 34.63 | 2 | 15.1 | 0.6 | 12.0 | 4.6 |
| 2 −1 1 | 2.5753 | 34.81 | 2 | 64.3 | 10.0 | 9.2 | 2.7 |
| 2 1 −1 | 2.5397 | 35.31 | 2 | 206.1 | 100.0 | 39.0 | 46.9 |
| −2 1 1 | 2.5314 | 35.43 | 2 | 16.3 | 0.6 | 34.6 | 36.8 |
| 0 2 2 | 2.3103 | 38.95 | 2 | 63.6 | 7.7 | 24.9 | 15.9 |
| 2 0 2 | 2.2766 | 39.55 | 2 | 49.7 | 4.5 | 2.1 | 0.1 |
| 0 2 −2 | 2.2748 | 39.59 | 2 | 47.3 | 4.1 | 8.1 | 1.6 |
| 2 2 0 | 2.2513 | 40.02 | 2 | 25.8 | 1.2 | 17.4 | 7.4 |
| 2 −2 0 | 2.2233 | 40.54 | 2 | 17.2 | 0.5 | 13.1 | 4.1 |
| 2 0 −2 | 2.2009 | 40.97 | 2 | 11.8 | 0.2 | 14.3 | 4.8 |
| 1 2 2 | 2.1880 | 41.23 | 2 | 37.3 | 2.3 | 18.3 | 7.8 |
| 0 0 3 | 2.1619 | 41.75 | 2 | 80.8 | 10.6 | 9.4 | 2.0 |
| 2 1 2 | 2.1616 | 41.75 | 2 | 90.0 | 13.2 | 22.7 | 11.8 |
| 0 3 0 | 2.1605 | 41.77 | 2 | 67.8 | 7.5 | 8.1 | 1.5 |
| 2 2 1 | 2.1505 | 41.98 | 2 | 64.4 | 6.7 | 15.0 | 5.1 |
| −1 2 2 | 2.1411 | 42.17 | 2 | 79.4 | 10.0 | 32.8 | 24.0 |
| 2 −1 2 | 2.1346 | 42.31 | 2 | 86.1 | 11.7 | 31.3 | 21.7 |
| 2 2 −1 | 2.1038 | 42.96 | 2 | 21.9 | 0.7 | 15.9 | 5.5 |
| −2 2 1 | 2.0944 | 43.16 | 2 | 51.6 | 4.0 | 6.3 | 0.9 |
| −2 1 2 | 2.0851 | 43.36 | 2 | 88.0 | 11.5 | 26.2 | 14.6 |
| 0 1 3 | 2.0604 | 43.91 | 2 | 76.8 | 8.6 | 22.4 | 10.4 |
| 0 3 1 | 2.0594 | 43.93 | 2 | 55.7 | 4.5 | 19.0 | 7.5 |
| 1 3 0 | 2.0476 | 44.20 | 2 | 62.4 | 5.6 | 27.6 | 15.7 |
| 0 1 −3 | 2.0414 | 44.34 | 2 | 60.8 | 5.2 | 25.7 | 13.6 |
| 0 3 −1 | 2.0403 | 44.36 | 2 | 45.2 | 2.9 | 26.7 | 14.6 |
| 1 0 −3 | 2.0196 | 44.84 | 2 | 90.2 | 11.3 | 35.8 | 25.8 |
| 3 0 1 | 1.9840 | 45.69 | 2 | 43.9 | 2.6 | 21.6 | 9.1 |
| 1 1 3 | 1.9764 | 45.88 | 2 | 76.0 | 7.6 | 24.2 | 11.3 |
| 1 3 1 | 1.9673 | 46.10 | 2 | 64.3 | 5.4 | 15.0 | 4.3 |
| 1 −1 3 | 1.9549 | 46.41 | 2 | 62.1 | 4.9 | 19.9 | 7.5 |
| −1 3 1 | 1.9407 | 46.77 | 2 | 55.6 | 3.9 | 22.5 | 9.5 |
| 1 3 −1 | 1.9383 | 46.83 | 2 | 120.1 | 18.1 | 39.6 | 29.3 |
| 1 −3 1 | 1.9369 | 46.87 | 2 | 64.0 | 5.1 | 17.0 | 5.4 |
| −1 1 3 | 1.9339 | 46.95 | 2 | 43.9 | 2.4 | 20.8 | 8.0 |
| 1 1 −3 | 1.9225 | 47.24 | 2 | 77.6 | 7.4 | 26.6 | 13.0 |
| 3 1 1 | 1.9061 | 47.67 | 2 | 70.2 | 5.9 | 27.0 | 13.2 |
| 3 −1 1 | 1.8883 | 48.15 | 2 | 26.7 | 0.8 | 19.9 | 7.0 |
| 2 2 2 | 1.8808 | 48.36 | 2 | 78.3 | 7.2 | 47.7 | 40.2 |
| 3 1 −1 | 1.8671 | 48.73 | 2 | 29.6 | 1.0 | 16.9 | 5.0 |
| −3 1 1 | 1.8598 | 48.94 | 2 | 112.4 | 14.3 | 43.3 | 32.4 |
| 2 −2 2 | 1.8456 | 49.34 | 2 | 164.3 | 30.1 | 76.5 | 100.0 |
| −2 2 2 | 1.8221 | 50.02 | 2 | 66.2 | 4.7 | 38.8 | 25.2 |
| 2 2 −2 | 1.8194 | 50.10 | 2 | 36.0 | 1.4 | 27.8 | 12.8 |
| 0 3 2 | 1.8110 | 50.34 | 2 | 82.8 | 7.3 | 33.2 | 18.2 |
| 2 0 3 | 1.8006 | 50.66 | 2 | 70.8 | 5.3 | 26.1 | 11.1 |
| 0 2 −3 | 1.7857 | 51.11 | 2 | 30.2 | 0.9 | 29.9 | 14.4 |
| 0 3 −2 | 1.7853 | 51.12 | 2 | 26.1 | 0.7 | 33.6 | 18.1 |
| 3 0 2 | 1.7669 | 51.69 | 2 | 58.8 | 3.5 | 18.3 | 5.3 |
| 2 −3 0 | 1.7607 | 51.89 | 2 | 32.5 | 1.1 | 19.1 | 5.7 |
| 2 3 1 | 1.7322 | 52.81 | 2 | 46.5 | 2.1 | 27.0 | 11.1 |
| 3 −2 0 | 1.7295 | 52.89 | 2 | 54.1 | 2.8 | 18.1 | 5.0 |
| −1 2 3 | 1.7221 | 53.14 | 2 | 22.9 | 0.5 | 18.5 | 5.2 |
| 1 −3 2 | 1.7191 | 53.24 | 2 | 66.3 | 4.1 | 25.5 | 9.8 |
| 1 3 −2 | 1.7115 | 53.50 | 2 | 42.3 | 1.7 | 16.4 | 4.0 |
| 3 2 1 | 1.7049 | 53.72 | 2 | 101.1 | 9.4 | 25.5 | 9.7 |
| −2 3 1 | 1.6964 | 54.01 | 2 | 91.6 | 7.6 | 18.1 | 4.8 |
| −2 1 3 | 1.6866 | 54.35 | 2 | 51.9 | 2.4 | 23.5 | 8.1 |
| 2 1 −3 | 1.6820 | 54.51 | 2 | 46.1 | 1.9 | 17.7 | 4.5 |
| 3 −2 1 | 1.6796 | 54.60 | 2 | 65.9 | 3.8 | 23.4 | 7.9 |
| 3 2 −1 | 1.6734 | 54.82 | 2 | 24.6 | 0.5 | 20.7 | 6.1 |
| −3 2 1 | 1.6628 | 55.19 | 2 | 29.1 | 0.7 | 17.1 | 4.1 |
| −3 1 2 | 1.6557 | 55.45 | 2 | 82.9 | 5.9 | 29.8 | 12.5 |
| 0 0 4 | 1.6214 | 56.73 | 2 | 52.8 | 2.3 | 23.3 | 7.4 |
| 0 4 0 | 1.6204 | 56.77 | 2 | 103.8 | 8.7 | 41.2 | 23.0 |
| 2 2 3 | 1.5877 | 58.05 | 2 | 67.6 | 3.5 | 27.5 | 9.9 |
| 2 3 2 | 1.5831 | 58.23 | 2 | 23.1 | 0.4 | 20.6 | 5.5 |
| 1 0 4 | 1.5816 | 58.29 | 2 | 87.7 | 5.9 | 30.4 | 12.1 |
| 0 4 1 | 1.5778 | 58.44 | 2 | 72.2 | 4.0 | 22.0 | 6.3 |
| 0 1 −4 | 1.5673 | 58.88 | 2 | 73.8 | 4.1 | 30.1 | 11.6 |
| 3 2 2 | 1.5640 | 59.01 | 2 | 57.0 | 2.4 | 18.9 | 4.6 |
| 1 −4 0 | 1.5627 | 59.07 | 2 | 44.2 | 1.4 | 23.7 | 7.2 |
| 1 0 −4 | 1.5555 | 59.37 | 2 | 72.6 | 3.9 | 24.0 | 7.3 |
| 2 −3 2 | 1.5517 | 59.53 | 2 | 93.6 | 6.4 | 44.6 | 25.1 |
| 4 0 0 | 1.5460 | 59.77 | 2 | 94.5 | 6.4 | 52.5 | 34.6 |
| −2 3 2 | 1.5430 | 59.90 | 2 | 61.1 | 2.7 | 18.3 | 4.2 |
| 2 3 −2 | 1.5406 | 60.00 | 2 | 101.3 | 7.3 | 38.4 | 18.4 |
| 0 3 3 | 1.5402 | 60.02 | 2 | 158.3 | 17.9 | 75.7 | 71.4 |
| −2 2 3 | 1.5394 | 60.05 | 2 | 45.6 | 1.5 | 18.6 | 4.3 |
| 1 4 1 | 1.5364 | 60.18 | 2 | 3.1 | 0.0 | 20.8 | 5.4 |
| 2 2 −3 | 1.5325 | 60.35 | 2 | 130.5 | 12.0 | 45.9 | 26.1 |
| 1 −1 4 | 1.5301 | 60.46 | 2 | 64.8 | 3.0 | 19.8 | 4.8 |
| 1 4 −1 | 1.5199 | 60.91 | 2 | 61.2 | 2.6 | 31.1 | 11.8 |
| 1 −4 1 | 1.5170 | 61.03 | 2 | 76.6 | 4.0 | 25.5 | 7.9 |
| −1 1 4 | 1.5166 | 61.05 | 2 | 50.3 | 1.7 | 23.9 | 7.0 |
| 0 3 −3 | 1.5165 | 61.05 | 2 | 133.1 | 12.2 | 40.6 | 20.0 |
| 4 0 1 | 1.5155 | 61.10 | 2 | 74.2 | 3.8 | 28.1 | 9.6 |
| 4 1 0 | 1.5081 | 61.43 | 2 | 76.9 | 4.0 | 24.3 | 7.1 |
| 1 3 3 | 1.5063 | 61.51 | 2 | 33.2 | 0.7 | 19.6 | 4.6 |
| 3 3 0 | 1.5008 | 61.76 | 2 | 107.5 | 7.8 | 48.3 | 27.9 |
| 4 0 −1 | 1.4925 | 62.14 | 2 | 106.6 | 7.5 | 44.1 | 23.0 |
| 3 1 3 | 1.4844 | 62.52 | 2 | 70.2 | 3.2 | 18.3 | 3.9 |
| 4 1 1 | 1.4809 | 62.68 | 2 | 68.3 | 3.0 | 33.9 | 13.4 |
| 4 −1 1 | 1.4705 | 63.18 | 2 | 85.9 | 4.7 | 18.5 | 3.9 |
| 3 0 −3 | 1.4673 | 63.33 | 2 | 112.0 | 8.0 | 47.4 | 25.9 |
| 2 0 4 | 1.4564 | 63.86 | 2 | 43.0 | 1.2 | 20.4 | 4.7 |
| 3 3 −1 | 1.4510 | 64.13 | 2 | 63.3 | 2.5 | 24.1 | 6.6 |
| 2 4 0 | 1.4427 | 64.54 | 2 | 45.1 | 1.2 | 20.6 | 4.8 |
| 1 2 4 | 1.4317 | 65.10 | 2 | 44.1 | 1.2 | 38.0 | 16.0 |
| 3 1 −3 | 1.4306 | 65.16 | 2 | 35.6 | 0.8 | 19.7 | 4.3 |
| 2 1 4 | 1.4270 | 65.34 | 2 | 44.3 | 1.2 | 22.9 | 5.8 |
| 2 4 1 | 1.4172 | 65.85 | 2 | 69.1 | 2.8 | 27.3 | 8.1 |
| 2 0 −4 | 1.4164 | 65.89 | 2 | 75.5 | 3.3 | 34.7 | 13.1 |
| 2 −1 4 | 1.4150 | 65.97 | 2 | 84.8 | 4.2 | 55.9 | 34.0 |
| 4 0 2 | 1.4143 | 66.00 | 2 | 32.6 | 0.6 | 25.2 | 6.9 |
| −1 4 2 | 1.4113 | 66.16 | 2 | 32.6 | 0.6 | 26.9 | 7.9 |
| 1 −2 4 | 1.4112 | 66.16 | 2 | 56.8 | 1.9 | 23.7 | 6.1 |
| 2 4 −1 | 1.3995 | 66.79 | 2 | 88.3 | 4.4 | 62.1 | 41.2 |
| 2 −4 1 | 1.3951 | 67.03 | 2 | 84.7 | 4.0 | 47.3 | 23.8 |
| −2 4 1 | 1.3940 | 67.09 | 2 | 79.9 | 3.6 | 34.0 | 12.3 |
| 4 −2 0 | 1.3886 | 67.38 | 2 | 53.2 | 1.6 | 27.4 | 7.9 |
| 4 1 2 | 1.3870 | 67.47 | 2 | 57.5 | 1.8 | 28.7 | 8.7 |
| −2 1 4 | 1.3860 | 67.53 | 2 | 37.7 | 0.8 | 22.9 | 5.5 |
| 3 2 3 | 1.3852 | 67.57 | 2 | 40.9 | 0.9 | 20.9 | 4.6 |
| 2 1 −4 | 1.3815 | 67.78 | 2 | 86.0 | 4.1 | 60.2 | 38.0 |
| 4 2 1 | 1.3813 | 67.79 | 2 | 81.8 | 3.7 | 61.3 | 39.3 |
| 2 −3 3 | 1.3697 | 68.44 | 2 | 31.6 | 0.5 | 23.0 | 5.5 |
| 4 −2 1 | 1.3645 | 68.74 | 2 | 74.3 | 2.9 | 28.6 | 8.4 |
| 2 3 −3 | 1.3536 | 69.37 | 2 | 35.8 | 0.7 | 40.4 | 16.6 |
| −4 2 1 | 1.3513 | 69.51 | 2 | 29.4 | 0.5 | 21.1 | 4.5 |
| −4 1 2 | 1.3462 | 69.81 | 2 | 47.5 | 1.2 | 45.3 | 20.6 |

### Limits

As a test, six supercells were drawn from the harmonic phonons' own distribution of displacements, with zero-point motion. This is the rms force that the harmonic constants miss in them, as a share of the whole, at the first of 100, 300 and 600 K where it passes 40%. The test's supercell is smaller than the phonons', and has harmonic constants of its own. A large share need not shift an element's mean frequency much.

| T (K) | All atoms of S185 | O | Co | Cu | Sr |
| --- | --- | --- | --- | --- | --- |
| 600 | 38% | 37% | 42% | 36% | 38% |

Texture, absorption, anomalous scattering and diffuse scattering are left out. The neutron pattern is the nuclei's alone, with no magnetic lines. For Co in S185 42% of the rms force isn't harmonic at 600 K, so that element's motion is rough from there. No separate long-range electric term is added to the phonons, so the splitting of longitudinal from transverse optical modes is missing at Γ and rough near it. Fluorescence from Co would raise the background at this wavelength (copper Kα₁).

DFT did not finish relaxing S185, so its peaks' angles, and their shifts in the learned potential's cell, are for a cell that isn't at DFT's minimum.

## Local structure and the atoms' vibrations of polymorph S185

The phonons here are calculated in the learned interatomic potential that was used for the structure search.

Total scattering and X-ray absorption fine structure see distances between atoms, blurred by vibration. Neighbours tend to move together, so the blur is less than their separate motions would give. For two atoms joined by the unit vector d, the mean square relative displacement is σ² = d·U₁·d + d·U₂·d − 2⟨(d·u₁)(d·u₂)⟩, where U is an atom's own mean square displacement and the last term is summed over all the phonons with their phases.

### Polymorph S185

The phonons are the learned potential's, from a supercell of 3060 atoms and a mesh of 10×10×10 wave vectors. Distances are those of its static structure, with no thermal expansion.

#### Near contacts

Each row is a set of contacts that symmetry makes equal, in the first shell of its two elements. Two elements are listed if their shortest distance is within 1.25 times the larger of their nearest-neighbour distances. A shell ends at the widest gap in their distances that begins within 1.35 times the shortest. σ² is in Å². The last column is the share of the two atoms' separate motion at 300 K that their moving together removes.

| Pair | Length (Å) | In the primitive cell | σ² at 20 K | σ² at 100 K | σ² at 200 K | σ² at 300 K | σ² at 450 K | σ² at 600 K | Correlation |
| --- | --- | --- | --- | --- | --- | --- | --- | --- | --- |
| Co–O | 1.807 | 1 | 0.0023 | 0.0024 | 0.0026 | 0.0029 | 0.0037 | 0.0045 | 87% |
| Co–O | 1.821 | 1 | 0.0023 | 0.0024 | 0.0025 | 0.0028 | 0.0035 | 0.0043 | 86% |
| Co–O | 1.861 | 1 | 0.0024 | 0.0025 | 0.0027 | 0.0031 | 0.0038 | 0.0047 | 85% |
| Co–O | 1.872 | 1 | 0.0026 | 0.0026 | 0.0029 | 0.0034 | 0.0043 | 0.0054 | 85% |
| Co–O | 1.874 | 1 | 0.0025 | 0.0025 | 0.0027 | 0.0031 | 0.0039 | 0.0049 | 85% |
| Co–O | 1.879 | 1 | 0.0026 | 0.0027 | 0.0030 | 0.0035 | 0.0045 | 0.0057 | 85% |
| Co–O | 1.922 | 1 | 0.0029 | 0.0029 | 0.0033 | 0.0039 | 0.0050 | 0.0063 | 88% |
| Co–O | 1.946 | 1 | 0.0029 | 0.0030 | 0.0033 | 0.0039 | 0.0050 | 0.0063 | 87% |
| Cu–O | 1.793 | 1 | 0.0021 | 0.0021 | 0.0022 | 0.0025 | 0.0030 | 0.0037 | 89% |
| Cu–O | 1.805 | 1 | 0.0022 | 0.0022 | 0.0023 | 0.0026 | 0.0031 | 0.0038 | 88% |
| Cu–O | 1.816 | 1 | 0.0022 | 0.0022 | 0.0023 | 0.0026 | 0.0032 | 0.0039 | 90% |
| Cu–O | 1.817 | 1 | 0.0022 | 0.0023 | 0.0024 | 0.0027 | 0.0033 | 0.0040 | 89% |
| Cu–O | 1.823 | 1 | 0.0022 | 0.0023 | 0.0024 | 0.0027 | 0.0033 | 0.0041 | 90% |
| Cu–O | 1.835 | 1 | 0.0023 | 0.0023 | 0.0025 | 0.0028 | 0.0035 | 0.0043 | 90% |
| Cu–O | 1.836 | 1 | 0.0023 | 0.0024 | 0.0025 | 0.0029 | 0.0035 | 0.0044 | 90% |
| Cu–O | 1.837 | 1 | 0.0024 | 0.0024 | 0.0026 | 0.0030 | 0.0037 | 0.0046 | 87% |
| Cu–O | 1.854 | 1 | 0.0025 | 0.0025 | 0.0027 | 0.0031 | 0.0039 | 0.0048 | 88% |
| Cu–O | 1.870 | 1 | 0.0026 | 0.0026 | 0.0029 | 0.0033 | 0.0043 | 0.0053 | 85% |
| Cu–O | 1.874 | 1 | 0.0027 | 0.0027 | 0.0029 | 0.0034 | 0.0043 | 0.0053 | 88% |
| Cu–O | 1.875 | 1 | 0.0027 | 0.0027 | 0.0030 | 0.0034 | 0.0043 | 0.0054 | 88% |
| Sr–O | 2.431 | 1 | 0.0035 | 0.0039 | 0.0050 | 0.0064 | 0.0089 | 0.0115 | 73% |
| Sr–O | 2.445 | 1 | 0.0042 | 0.0048 | 0.0066 | 0.0088 | 0.0125 | 0.0163 | 74% |
| Sr–O | 2.456 | 1 | 0.0037 | 0.0041 | 0.0052 | 0.0068 | 0.0094 | 0.0122 | 79% |
| Sr–O | 2.493 | 1 | 0.0045 | 0.0049 | 0.0066 | 0.0087 | 0.0123 | 0.0161 | 69% |
| Sr–O | 2.506 | 1 | 0.0041 | 0.0047 | 0.0065 | 0.0087 | 0.0122 | 0.0159 | 72% |
| Sr–O | 2.524 | 1 | 0.0042 | 0.0048 | 0.0066 | 0.0088 | 0.0124 | 0.0162 | 64% |
| Sr–O | 2.551 | 1 | 0.0043 | 0.0052 | 0.0073 | 0.0099 | 0.0141 | 0.0185 | 62% |
| Sr–O | 2.565 | 1 | 0.0052 | 0.0060 | 0.0084 | 0.0115 | 0.0165 | 0.0216 | 63% |
| Sr–O | 2.565 | 1 | 0.0044 | 0.0053 | 0.0076 | 0.0103 | 0.0147 | 0.0192 | 59% |
| Sr–O | 2.629 | 1 | 0.0064 | 0.0080 | 0.0123 | 0.0172 | 0.0251 | 0.0330 | 43% |
| Sr–O | 2.649 | 1 | 0.0057 | 0.0076 | 0.0117 | 0.0165 | 0.0239 | 0.0315 | 45% |

Where a shell is narrow, a measurement sees its thermal σ² and the static variance of its lengths added together. By kind, and split at any gap of over 0.2 Å, these are:

| Pair | Contacts in the primitive cell | Mean length (Å) | Static variance (Å²) | Thermal σ² at 20 K (Å²) | At 300 K | Range of lengths (Å) | Range of σ² at 300 K |
| --- | --- | --- | --- | --- | --- | --- | --- |
| Co–O | 8 | 1.873 | 0.0019 | 0.0026 | 0.0033 | 1.807 to 1.946 | 0.0028 to 0.0039 |
| Cu–O | 12 | 1.836 | 0.0007 | 0.0024 | 0.0029 | 1.793 to 1.875 | 0.0025 to 0.0034 |
| Sr–O | 11 | 2.529 | 0.0047 | 0.0046 | 0.0103 | 2.431 to 2.649 | 0.0064 to 0.0172 |

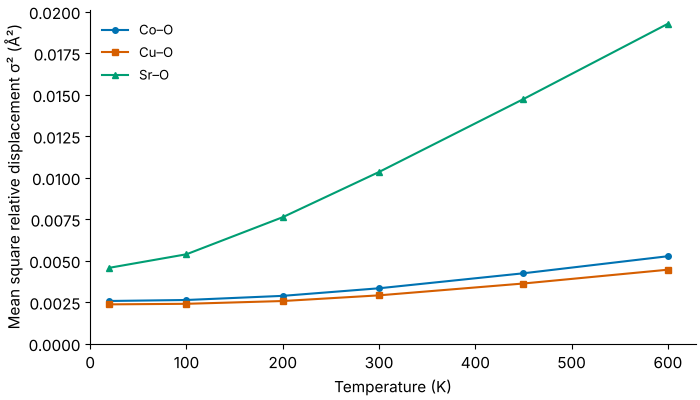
The mean σ² of each kind of near contact in S185. A stiff bond has a small value that rises slowly.

#### Pair distribution

Every pair within 13.5 Å adds a Gaussian of variance σ² at its distance. With ρᵢⱼ(r) the pairs of two elements per Å and per atom, each counted from both of its atoms, ρ the atoms per Å³ and w an element's weight, G(r) = Σ wᵢ·wⱼ·ρᵢⱼ(r)/(⟨w⟩²·r) − 4πr·ρ. Here ρ = 1/14.668. For X-rays w is taken as the atomic number, and for neutrons it is the natural element's scattering length in pymatgen's table. At 300 K, in 1/Å²:

| r (Å) | X-rays | neutrons |
| --- | --- | --- |
| 1.20 | −1.03 | −1.03 |
| 1.30 | −1.11 | −1.11 |
| 1.40 | −1.20 | −1.20 |
| 1.50 | −1.29 | −1.29 |
| 1.60 | −1.37 | −1.37 |
| 1.70 | −1.20 | −1.01 |
| 1.80 | 1.73 | 4.07 |
| 1.90 | 0.98 | 2.19 |
| 2.00 | −1.36 | −1.36 |
| 2.10 | −1.78 | −1.78 |
| 2.20 | −1.86 | −1.85 |
| 2.30 | −1.74 | −1.64 |
| 2.40 | −0.97 | −0.61 |
| 2.50 | −0.02 | 0.43 |
| 2.60 | −0.21 | 0.13 |
| 2.70 | −0.96 | −0.68 |
| 2.80 | −1.03 | −0.93 |
| 2.90 | −0.45 | −0.73 |
| 3.00 | 0.45 | −0.15 |
| 3.10 | 1.50 | 0.68 |
| 3.20 | 2.31 | 1.11 |
| 3.30 | 2.17 | 1.17 |
| 3.40 | 1.85 | 1.21 |
| 3.50 | 1.75 | 1.14 |
| 3.60 | 1.38 | 1.09 |
| 3.70 | 0.95 | 0.74 |
| 3.80 | 0.71 | 0.27 |
| 3.90 | 0.47 | 0.22 |
| 4.00 | 0.01 | 0.11 |
| 4.10 | −0.39 | −0.04 |
| 4.20 | −0.46 | 0.11 |
| 4.30 | −0.43 | 0.27 |
| 4.40 | −0.71 | 0.01 |
| 4.50 | −1.12 | −0.42 |
| 4.60 | −1.22 | −0.45 |
| 4.70 | −0.93 | −0.05 |
| 4.80 | −0.50 | 0.26 |
| 4.90 | −0.25 | 0.08 |
| 5.00 | −0.28 | −0.45 |
| 5.10 | −0.40 | −0.93 |
| 5.20 | −0.50 | −1.19 |
| 5.30 | −0.65 | −1.36 |
| 5.40 | −0.91 | −1.48 |
| 5.50 | −1.21 | −1.43 |
| 5.60 | −1.31 | −1.15 |
| 5.70 | −1.15 | −0.73 |
| 5.80 | −0.92 | −0.31 |
| 5.90 | −0.65 | 0.10 |
| 6.00 | −0.01 | 0.68 |
| 6.10 | 1.27 | 1.46 |
| 6.20 | 2.81 | 2.24 |
| 6.30 | 3.85 | 2.71 |
| 6.40 | 4.12 | 2.75 |
| 6.50 | 3.60 | 2.25 |
| 6.60 | 2.24 | 1.13 |
| 6.70 | 0.47 | −0.23 |
| 6.80 | −0.99 | −1.25 |
| 6.90 | −1.70 | −1.58 |
| 7.00 | −1.57 | −1.23 |
| 7.10 | −0.94 | −0.54 |
| 7.20 | −0.62 | −0.04 |
| 7.30 | −1.01 | −0.01 |
| 7.40 | −1.74 | −0.36 |
| 7.50 | −2.22 | −0.85 |
| 7.60 | −2.16 | −1.17 |
| 7.70 | −1.55 | −1.11 |
| 7.80 | −0.64 | −0.69 |
| 7.90 | 0.15 | −0.20 |
| 8.00 | 0.59 | 0.09 |

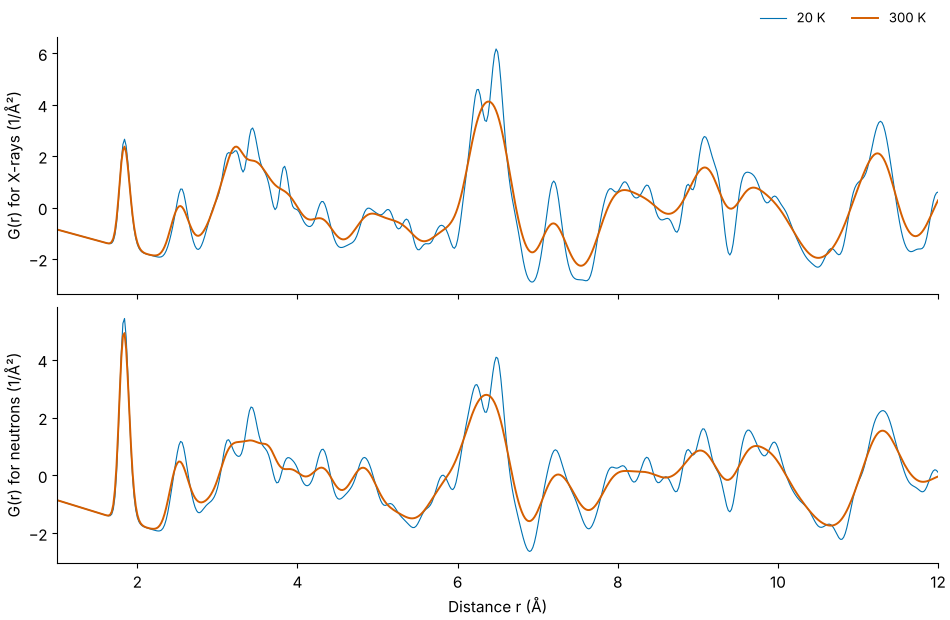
The reduced pair distribution function of S185 at 20 and 300 K, weighted for X-rays and for neutrons. The peaks' widths come from harmonic vibration alone, with no instrument's blur.

#### Kinetic energies and isotopes

An atom's kinetic energy K is half of its share of every mode's energy, and its mean force constant is its mass times its mean square angular frequency. K exceeds the classical 3kT/2 by an amount that, when hot, goes as the force constant over the mass, so among one element's sites the stiffest draws the heavy isotopes most. Modes too soft to count elsewhere are given their classical energy here. For a nominal isotope one unit heavier than the element's mean mass m, whether or not it has one, ln β = (K/kT − 3/2)/(m + 1), to first order in the mass. For the first site below at 300 K that is (55.836/25.852 − 1.5)/(16.00 + 1) = 38.82×10⁻³. Between two phases at equilibrium the difference of their 1000 ln β is the vibrational part of the fractionation, per thousand. In the heaviest elements the nucleus's size matters more.

| Element | Atoms | Nearest neighbour (Å) | K at 20 K (meV) | K at 300 K | K at 600 K | Force constant (N/m) | 1000 ln β at 300 K | At 600 K |
| --- | --- | --- | --- | --- | --- | --- | --- | --- |
| O | 1 | 1.823 | 44.339 | 55.836 | 86.814 | 242 | 38.82 | 10.53 |
| O | 1 | 1.854 | 42.038 | 54.214 | 85.865 | 217 | 35.12 | 9.45 |
| O | 1 | 1.816 | 43.802 | 55.686 | 86.755 | 241 | 38.48 | 10.47 |
| O | 1 | 1.817 | 38.718 | 52.885 | 85.204 | 200 | 32.10 | 8.70 |
| O | 1 | 1.793 | 37.555 | 53.089 | 85.448 | 208 | 32.56 | 8.98 |
| O | 1 | 1.805 | 38.004 | 52.309 | 84.896 | 192 | 30.79 | 8.35 |
| O | 1 | 1.821 | 38.306 | 52.425 | 84.933 | 193 | 31.06 | 8.39 |
| O | 1 | 1.870 | 41.518 | 53.869 | 85.667 | 211 | 34.34 | 9.23 |
| Co | 1 | 1.821 | 20.960 | 43.990 | 80.309 | 263 | 3.36 | 0.89 |
| Co | 1 | 1.807 | 21.583 | 44.228 | 80.438 | 275 | 3.52 | 0.93 |
| Cu | 1 | 1.816 | 15.736 | 42.268 | 79.426 | 194 | 2.09 | 0.56 |
| Cu | 1 | 1.874 | 14.912 | 41.731 | 79.105 | 159 | 1.77 | 0.46 |
| Cu | 1 | 1.793 | 15.656 | 42.407 | 79.511 | 203 | 2.18 | 0.59 |
| Cu | 1 | 1.837 | 14.548 | 41.749 | 79.126 | 161 | 1.78 | 0.47 |
| Cu | 1 | 1.835 | 15.094 | 42.017 | 79.280 | 178 | 1.94 | 0.52 |
| Cu | 1 | 1.817 | 15.247 | 42.084 | 79.316 | 182 | 1.98 | 0.53 |
| Sr | 1 | 2.445 | 12.036 | 40.247 | 78.299 | 104 | 0.64 | 0.16 |
| Sr | 1 | 2.431 | 12.083 | 40.342 | 78.349 | 111 | 0.68 | 0.17 |

### Limits

As a test, six supercells were drawn from the harmonic phonons' own distribution of displacements, with zero-point motion. This is the rms force that the harmonic constants miss in them, as a share of the whole, at the first of 100, 300 and 600 K where it passes 40%. The test's supercell is smaller than the phonons', and has harmonic constants of its own. A large share need not shift an element's mean frequency much.

| T (K) | All atoms of S185 | O | Co | Cu | Sr |
| --- | --- | --- | --- | --- | --- |
| 600 | 38% | 37% | 42% | 36% | 38% |

The motion is harmonic, so the peaks are symmetric. These values have no error bar of their own. The potential has no spins, so magnetic order, its heat capacity and its coupling to the lattice are left out. For Co in S185 42% of the rms force isn't harmonic at 600 K, so that element's motion is rough from there. No separate long-range electric term is added to the phonons, so the splitting of longitudinal from transverse optical modes is missing at Γ and rough near it.

## Optical properties of SrCoCu3O4 in polymorph S185

It is one ordered structure, in space group P1.

#### Set-up

The cell has 18 atoms, and these vectors in Å, which fix the axes x, y and z and all fractional coordinates: a₁ = (6.1807, -0.0015, 0.0129); a₂ = (0.2043, 6.4870, -0.0075); a₃ = (0.0431, 0.1070, 6.4520). The ground state is that of r²SCAN+rVV10 in VASP, at 600 eV on a 4×4×4 mesh, with 168 valence electrons. A Hubbard U − J of 4 eV on the d shell of Co is added, as calculated in VASP for this composition, chosen within the range tried to match half of HSE06's gap, and the structure is kept as it was relaxed, without a U and with the relaxation's own spins. The spins are in the lowest collinear order that was found for a cell of 18 atoms, with all parallel.

```
       N       E                     dE             d eps       ncg     rms          rms(c)
DAV:   1     0.284207778048E+04    0.28421E+04   -0.92247E+04 24835   0.304E+03
DAV:   2     0.285130269376E+03   -0.25569E+04   -0.24496E+04 24508   0.101E+03
DAV:   3    -0.216817557762E+03   -0.50195E+03   -0.47199E+03 30050   0.504E+02
DAV:   4    -0.281145994495E+03   -0.64328E+02   -0.61831E+02 30204   0.195E+02
DAV:   5    -0.288008410899E+03   -0.68624E+01   -0.66407E+01 29648   0.590E+01
DAV:   6    -0.289082542543E+03   -0.10741E+01   -0.10484E+01 30160   0.248E+01    0.493E+01
DAV:   7    -0.193837729913E+03    0.95245E+02   -0.13619E+02 27368   0.330E+02    0.331E+01
DAV:   8    -0.194561771997E+03   -0.72404E+00   -0.29414E+01 30080   0.105E+02    0.315E+01
DAV:   9    -0.193593996160E+03    0.96778E+00   -0.52462E+00 28688   0.968E+01    0.218E+01
DAV:  10    -0.193495786175E+03    0.98210E-01   -0.38707E+00 28566   0.601E+01    0.126E+01
DAV:  11    -0.194175466097E+03   -0.67968E+00   -0.15154E+00 29264   0.270E+01    0.770E+00
DAV:  12    -0.194506276533E+03   -0.33081E+00   -0.93147E-01 30119   0.548E+01    0.330E+00
DAV:  13    -0.194581352728E+03   -0.75076E-01   -0.34366E-01 28448   0.891E+00    0.239E+00
DAV:  14    -0.194652895768E+03   -0.71543E-01   -0.11710E-01 30200   0.771E+00    0.156E+00
DAV:  15    -0.194674747797E+03   -0.21852E-01   -0.31019E-02 29800   0.547E+00    0.929E-01
DAV:  16    -0.194680459230E+03   -0.57114E-02   -0.10767E-02 30016   0.205E+00    0.572E-01
DAV:  17    -0.194690143042E+03   -0.96838E-02   -0.34903E-03 29952   0.306E+00    0.394E-01
DAV:  18    -0.194698968954E+03   -0.88259E-02   -0.53179E-03 30240   0.325E+00    0.293E-01
DAV:  19    -0.194702123014E+03   -0.31541E-02   -0.16384E-03 29632   0.104E+00    0.260E-01
DAV:  20    -0.194708851222E+03   -0.67282E-02   -0.30583E-03 29711   0.262E+00    0.189E-01
DAV:  21    -0.194711376032E+03   -0.25248E-02   -0.33194E-03 29952   0.216E+00    0.160E-01
DAV:  22    -0.194712026556E+03   -0.65052E-03   -0.10894E-03 30166   0.941E-01    0.128E-01
DAV:  23    -0.194712289253E+03   -0.26270E-03   -0.40255E-04 29272   0.536E-01    0.107E-01
DAV:  24    -0.194712778052E+03   -0.48880E-03   -0.18881E-04 23920   0.736E-01    0.859E-02
DAV:  25    -0.194713421306E+03   -0.64325E-03   -0.65745E-04 28712   0.127E+00    0.732E-02
DAV:  26    -0.194713675728E+03   -0.25442E-03   -0.28213E-04 21832   0.501E-01    0.584E-02
DAV:  27    -0.194713903564E+03   -0.22784E-03   -0.16716E-04 23312   0.632E-01    0.494E-02
DAV:  28    -0.194714149676E+03   -0.24611E-03   -0.29216E-04 23632   0.782E-01    0.423E-02
DAV:  29    -0.194714348649E+03   -0.19897E-03   -0.23820E-04 23584   0.656E-01    0.352E-02
DAV:  30    -0.194714484012E+03   -0.13536E-03   -0.13956E-04 20976   0.550E-01    0.311E-02
DAV:  31    -0.194714589693E+03   -0.10568E-03   -0.11210E-04 20176   0.529E-01    0.279E-02
DAV:  32    -0.194714677674E+03   -0.87981E-04   -0.13990E-04 18968   0.442E-01    0.246E-02
DAV:  33    -0.194714790262E+03   -0.11259E-03   -0.28095E-04 23608   0.831E-01    0.232E-02
DAV:  34    -0.194714851610E+03   -0.61348E-04   -0.14388E-04 19696   0.329E-01    0.192E-02
DAV:  35    -0.194714888954E+03   -0.37344E-04   -0.16933E-05 13392   0.246E-01    0.176E-02
DAV:  36    -0.194714943625E+03   -0.54671E-04   -0.13355E-04 18496   0.547E-01    0.160E-02
DAV:  37    -0.194714987511E+03   -0.43886E-04   -0.15967E-04 19056   0.356E-01    0.133E-02
DAV:  38    -0.194715015902E+03   -0.28391E-04   -0.62124E-05 17112   0.413E-01    0.128E-02
DAV:  39    -0.194715039436E+03   -0.23534E-04   -0.10493E-04 17624   0.314E-01    0.103E-02
DAV:  40    -0.194715050800E+03   -0.11364E-04   -0.89527E-05 17912   0.445E-01    0.884E-03
DAV:  41    -0.194715064844E+03   -0.14044E-04   -0.10837E-04 16960   0.203E-01    0.594E-03
DAV:  42    -0.194715070287E+03   -0.54429E-05   -0.35095E-05 12544   0.818E-02    0.449E-03
DAV:  43    -0.194715071770E+03   -0.14824E-05   -0.87220E-06 10168   0.985E-02
   1 F= -.19471507E+03 E0= -.19471507E+03  d E =-.100741E-13  mag=     8.0000
```

Its density was then held while many empty bands were found on other meshes. ε₂ is the sum of the squared dipoles of all the vertical transitions at each energy, integrated by tetrahedra, and ε₁ follows from it by the Kramers–Kronig relation. This treats electrons and holes as independent, so it has no excitons, no local fields and no transitions that need a phonon. These are the optical run's main settings.

```
ENCUT = 600
NBANDS = 175
ISMEAR = -5
SIGMA = 0.03
ISPIN = 2
LDAU = True
LDAUL = -1 2 -1 -1
LDAUU = 0 4 0 0
METAGGA = R2SCAN
LUSE_VDW = True
BPARAM = 11.95
CPARAM = 0.0093
ICHARG = 11
LOPTICS = True
OMEGAMAX = 120
NEDOS = 12001
CSHIFT = 1e-06
```

#### Convergence

On the 3×3×3 mesh VASP's real part begins with the static tensor:

```
  frequency dependent      REAL DIELECTRIC FUNCTION (independent particle, no local field effects) density-density
     E(ev)        X           Y           Z          XY          YZ          ZX
    0.000000    6.759308    6.552007    6.651313    0.270032    0.336275   -0.106261
```

On the 4×4×4 mesh VASP's real part begins with the static tensor:

```
  frequency dependent      REAL DIELECTRIC FUNCTION (independent particle, no local field effects) density-density
     E(ev)        X           Y           Z          XY          YZ          ZX
    0.000000    6.653469    6.629269    6.733410    0.270053    0.349486   -0.101621
```

| Mesh | Distinct points | Bands | Complete to (eV) | Least direct gap (eV) | ε₁(0) along x | Along y | Along z | Mean |
| --- | --- | --- | --- | --- | --- | --- | --- | --- |
| 3×3×3 | 14 | 176 | 25.38 | 0.939 | 6.759 | 6.552 | 6.651 | 6.654 |
| 4×4×4 | 36 | 176 | 24.99 | 0.829 | 6.654 | 6.629 | 6.733 | 6.672 |

A run is complete up to its top band's lowest level, measured from the valence top. VASP rounds the number of bands up to suit its processors, so two meshes can have unlike numbers. The finer mesh is the one used from here on. As a check, the static limit was also summed directly from the dipoles at the mesh's points, as ε = 1 + (8π e²/V) Σ w r²/ΔE, where r² is the squared dipole as a mean over x, y and z, with e² = 14.400 eV Å, V = 258.69 Å³ and w each point's weight with its spins. That gives 6.702, against 6.672 from VASP. Up to 22 eV, where both runs are complete, this sum is 6.504 on the coarser mesh and 6.521 on the finer. The table shows how this sum and the oscillator strengths build up with the transitions' energy.

| Up to (eV) | ε₁(0) so far | Electrons' worth of strength |
| --- | --- | --- |
| 1 | 1.117 | 0.02 |
| 2 | 2.442 | 0.59 |
| 3 | 3.279 | 1.55 |
| 4 | 3.923 | 3.05 |
| 5 | 4.547 | 5.40 |
| 6 | 5.000 | 7.95 |
| 7 | 5.303 | 10.34 |
| 8 | 5.541 | 12.84 |
| 10 | 5.857 | 17.60 |
| 12 | 6.077 | 22.52 |
| 14 | 6.225 | 27.18 |
| 16 | 6.326 | 31.42 |
| 18 | 6.401 | 35.46 |
| 20 | 6.462 | 39.58 |
| 22 | 6.521 | 44.44 |
| 24 | 6.587 | 51.04 |
| 26 | 6.645 | 57.76 |
| 28 | 6.672 | 61.44 |
| 30 | 6.685 | 63.53 |
| all | 6.702 | 69.34 |

A complete set of bands would give about the cell's 168 electrons, so 99 are missing, all in transitions above 24.99 eV. One electron's strength at the energy ΔE adds (4π e² ħ²/mV)/ΔE² = 5.33 eV²/ΔE² to the static permittivity. So the permittivity here is too low, by at most 99 × 5.33/24.99² = 0.84, and by less as far as those transitions lie higher.

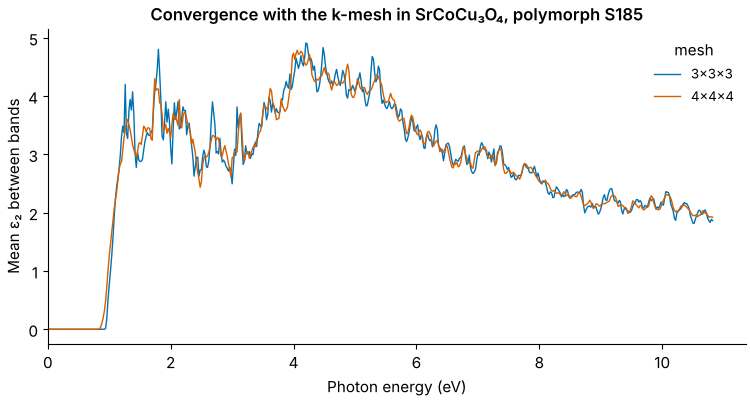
The mean ε₂ of transitions between bands on each k-mesh, as calculated, with no shift and no further smoothing.

#### The gap

The band edges were sought on the finer mesh and in a further run at the held density, at Γ and at the points where the band edges lay without a U. These are VASP's levels in eV round the gap, where the edges and the least direct gap lie.

```
 spin component 2
 k-point     1 :       0.0000    0.5000    0.5000
  band No.  band energies     occupation
     79       3.1816      1.00000
     80       3.5646      1.00000
     81       4.3930      0.00000
     82       4.4673      0.00000
 spin component 2
 k-point    36 :       0.5000    0.5000    0.5000
  band No.  band energies     occupation
     79       3.3708      1.00000
     80       3.3988      1.00000
     81       4.3645      0.00000
     82       4.5576      0.00000
```

So r²SCAN+rVV10+U has the valence top at (0, 0.5, 0.5), spin 2 and the conduction bottom at (0.5, 0.5, 0.5), spin 2, and its gap is 4.3645 − 3.5646 = 0.800 eV. The least direct gap is 0.828 eV, at (0, 0.5, 0.5), spin 2.

A semilocal functional tends to make gaps too narrow, so the levels were calculated again in the hybrid HSE06, with no U. A gap needs fewer k-points than a spectrum does. It was run at 500 eV on a 2×2×2 mesh, with the points where the band edges lay without a U added at no weight where the mesh lacks them. r²SCAN+U was run first with the same settings and no rVV10, to give the starting orbitals and a gap to compare with.

```
 spin component 1
 k-point     1 :       0.0000    0.0000    0.0000
  band No.  band energies     occupation
     87       3.0811      1.00000
     88       3.3066      1.00000
     89       5.1779      0.00000
     90       6.4658      0.00000
 k-point     2 :       0.5000    0.0000    0.0000
  band No.  band energies     occupation
     87       3.0822      1.00000
     88       3.2603      1.00000
     89       6.0725      0.00000
     90       6.3293      0.00000
 k-point     3 :       0.0000    0.5000    0.0000
  band No.  band energies     occupation
     87       3.1442      1.00000
     88       3.3720      1.00000
     89       5.8807      0.00000
     90       6.1092      0.00000
 k-point     4 :       0.5000    0.5000    0.0000
  band No.  band energies     occupation
     87       3.2486      1.00000
     88       3.3672      1.00000
     89       6.3364      0.00000
     90       6.6653      0.00000
 k-point     5 :       0.0000    0.0000    0.5000
  band No.  band energies     occupation
     87       3.1544      1.00000
     88       3.3659      1.00000
     89       5.9775      0.00000
     90       6.1054      0.00000
 k-point     6 :       0.5000    0.0000    0.5000
  band No.  band energies     occupation
     87       3.1588      1.00000
     88       3.3946      1.00000
     89       6.3115      0.00000
     90       6.7105      0.00000
 k-point     7 :       0.0000    0.5000    0.5000
  band No.  band energies     occupation
     87       3.2583      1.00000
     88       3.4669      1.00000
     89       5.9790      0.00000
     90       6.3682      0.00000
 k-point     8 :       0.5000    0.5000    0.5000
  band No.  band energies     occupation
     87       3.3356      1.00000
     88       3.3872      1.00000
     89       6.3981      0.00000
     90       6.6274      0.00000
 k-point     9 :       0.2500    0.5000    0.5000
  band No.  band energies     occupation
     87       3.2865      1.00000
     88       3.4418      1.00000
     89       6.1672      0.00000
     90       6.4766      0.00000
 spin component 2
 k-point     1 :       0.0000    0.0000    0.0000
  band No.  band energies     occupation
     79       2.9833      1.00000
     80       3.1997      1.00000
     81       4.5046      0.00000
     82       4.6710      0.00000
 k-point     2 :       0.5000    0.0000    0.0000
  band No.  band energies     occupation
     79       2.9574      1.00000
     80       3.1943      1.00000
     81       4.4856      0.00000
     82       4.7045      0.00000
 k-point     3 :       0.0000    0.5000    0.0000
  band No.  band energies     occupation
     79       3.1593      1.00000
     80       3.3788      1.00000
     81       4.4728      0.00000
     82       4.5674      0.00000
 k-point     4 :       0.5000    0.5000    0.0000
  band No.  band energies     occupation
     79       3.0379      1.00000
     80       3.3123      1.00000
     81       4.4323      0.00000
     82       4.6360      0.00000
 k-point     5 :       0.0000    0.0000    0.5000
  band No.  band energies     occupation
     79       3.0751      1.00000
     80       3.4570      1.00000
     81       4.4254      0.00000
     82       4.6600      0.00000
 k-point     6 :       0.5000    0.0000    0.5000
  band No.  band energies     occupation
     79       3.0551      1.00000
     80       3.2902      1.00000
     81       4.4647      0.00000
     82       4.6482      0.00000
 k-point     7 :       0.0000    0.5000    0.5000
  band No.  band energies     occupation
     79       3.2146      1.00000
     80       3.5985      1.00000
     81       4.4057      0.00000
     82       4.4841      0.00000
 k-point     8 :       0.5000    0.5000    0.5000
  band No.  band energies     occupation
     79       3.4057      1.00000
     80       3.4315      1.00000
     81       4.3669      0.00000
     82       4.5955      0.00000
 k-point     9 :       0.2500    0.5000    0.5000
  band No.  band energies     occupation
     79       3.3345      1.00000
     80       3.5094      1.00000
     81       4.3978      0.00000
     82       4.5508      0.00000
```

Its gap is 4.3669 − 3.5985 = 0.768 eV, and its least direct gap among these few points 0.807 eV. The hybrid then took these settings and cycles.

```
ENCUT = 500
NBANDS = 96
ISPIN = 2
GGA = PE
LHFCALC = True
HFSCREEN = 0.20787
PRECFOCK = Fast
```

```
       N       E                     dE             d eps       ncg     rms          rms(c)
DAV:   1    -0.132308731968E+03   -0.13231E+03   -0.31258E+00  6224   0.532E+01    0.544E+00
DAV:   2    -0.132278981850E+03    0.29750E-01   -0.14536E+00  5472   0.308E+01    0.614E+00
DAV:   3    -0.132306128379E+03   -0.27147E-01   -0.23173E-01  6768   0.746E+00    0.708E+00
DAV:   4    -0.132300234327E+03    0.58941E-02   -0.46552E-02  6240   0.821E+00    0.571E+00
DAV:   5    -0.132298393883E+03    0.18404E-02   -0.18944E-02  6608   0.388E+00    0.455E+00
DAV:   6    -0.132296878153E+03    0.15157E-02   -0.20587E-03  4304   0.194E+00    0.346E+00
DAV:   7    -0.132295800751E+03    0.10774E-02   -0.11260E-03  3200   0.144E+00    0.265E+00
DAV:   8    -0.132295395843E+03    0.40491E-03   -0.89651E-04  3024   0.491E-01    0.203E+00
DAV:   9    -0.132295124704E+03    0.27114E-03   -0.33817E-04  2592   0.604E-01    0.153E+00
DAV:  10    -0.132295018261E+03    0.10644E-03   -0.46204E-04  2752   0.369E-01
   1 F= -.13229502E+03 E0= -.13229502E+03  d E =-.257044E-19  mag=     8.0000
```

These are its levels at every point that was run.

```
 spin component 1
 k-point     1 :       0.0000    0.0000    0.0000
  band No.  band energies     occupation
     87       2.2929      1.00000
     88       2.4768      1.00000
     89       5.5489      0.00000
     90       6.8182      0.00000
 k-point     2 :       0.5000    0.0000    0.0000
  band No.  band energies     occupation
     87       2.2086      1.00000
     88       2.4828      1.00000
     89       6.5045      0.00000
     90       6.7495      0.00000
 k-point     3 :       0.0000    0.5000    0.0000
  band No.  band energies     occupation
     87       2.3642      1.00000
     88       2.5823      1.00000
     89       6.2854      0.00000
     90       6.5103      0.00000
 k-point     4 :       0.5000    0.5000    0.0000
  band No.  band energies     occupation
     87       2.4127      1.00000
     88       2.6245      1.00000
     89       6.7641      0.00000
     90       7.1039      0.00000
 k-point     5 :       0.0000    0.0000    0.5000
  band No.  band energies     occupation
     87       2.3240      1.00000
     88       2.5801      1.00000
     89       6.3730      0.00000
     90       6.5255      0.00000
 k-point     6 :       0.5000    0.0000    0.5000
  band No.  band energies     occupation
     87       2.2937      1.00000
     88       2.6546      1.00000
     89       6.7169      0.00000
     90       7.1588      0.00000
 k-point     7 :       0.0000    0.5000    0.5000
  band No.  band energies     occupation
     87       2.4887      1.00000
     88       2.7128      1.00000
     89       6.2801      0.00000
     90       6.7635      0.00000
 k-point     8 :       0.5000    0.5000    0.5000
  band No.  band energies     occupation
     87       2.5969      1.00000
     88       2.6253      1.00000
     89       6.8123      0.00000
     90       7.0255      0.00000
 k-point     9 :       0.2500    0.5000    0.5000
  band No.  band energies     occupation
     87       2.5283      1.00000
     88       2.6950      1.00000
     89       6.4984      0.00000
     90       6.8925      0.00000
 spin component 2
 k-point     1 :       0.0000    0.0000    0.0000
  band No.  band energies     occupation
     79       2.1998      1.00000
     80       2.4889      1.00000
     81       4.6440      0.00000
     82       4.8081      0.00000
 k-point     2 :       0.5000    0.0000    0.0000
  band No.  band energies     occupation
     79       2.2471      1.00000
     80       2.4664      1.00000
     81       4.5843      0.00000
     82       4.6683      0.00000
 k-point     3 :       0.0000    0.5000    0.0000
  band No.  band energies     occupation
     79       2.4334      1.00000
     80       2.6850      1.00000
     81       4.6678      0.00000
     82       4.7267      0.00000
 k-point     4 :       0.5000    0.5000    0.0000
  band No.  band energies     occupation
     79       2.3290      1.00000
     80       2.6087      1.00000
     81       4.5086      0.00000
     82       4.6956      0.00000
 k-point     5 :       0.0000    0.0000    0.5000
  band No.  band energies     occupation
     79       2.3180      1.00000
     80       2.7696      1.00000
     81       4.5801      0.00000
     82       4.7548      0.00000
 k-point     6 :       0.5000    0.0000    0.5000
  band No.  band energies     occupation
     79       2.3196      1.00000
     80       2.5732      1.00000
     81       4.4709      0.00000
     82       4.6656      0.00000
 k-point     7 :       0.0000    0.5000    0.5000
  band No.  band energies     occupation
     79       2.5590      1.00000
     80       2.9658      1.00000
     81       4.4502      0.00000
     82       4.7255      0.00000
 k-point     8 :       0.5000    0.5000    0.5000
  band No.  band energies     occupation
     79       2.7602      1.00000
     80       2.7932      1.00000
     81       4.4344      0.00000
     82       4.5151      0.00000
 k-point     9 :       0.2500    0.5000    0.5000
  band No.  band energies     occupation
     79       2.6788      1.00000
     80       2.8721      1.00000
     81       4.4342      0.00000
     82       4.6476      0.00000
```

The valence top lies at (0, 0.5, 0.5) in spin 2 and the conduction bottom at (0.25, 0.5, 0.5) in spin 2, so the gap is 4.4342 − 2.9658 = 1.468 eV. Among these points the least direct gap is 1.484 eV, at (0, 0.5, 0.5). At the same settings the hybrid thus changes the gap by +0.700 eV. Those settings, with no rVV10, a lower cutoff and fewer points, take the gap from r²SCAN+rVV10+U's 0.800 to 0.768 eV, which no error bar here covers. Against the gap of the spectrum's own bands, HSE06's lies 1.4684 − 0.7999 = 0.6685 eV higher. Moving all their empty levels up by that puts their least direct gap at 0.828 + 0.669 = 1.50 eV.

HSE06's gap in this composition was used in choosing U, so the two gaps aren't independent.

These are the gaps within each spin, from the levels of those two runs.

| Spin | r²SCAN+U (eV) | HSE06 (eV) | Change |
| --- | --- | --- | --- |
| 1 | 1.711 | 2.836 | +1.125 |
| 2 | 0.768 | 1.468 | +0.700 |

So one shift doesn't suit every transition. The table of error bars also has the values with all of them moved by 1.125 eV, which shows what that could do to the permittivity and index, and doesn't apply to the edge.

For an error bar both were run again on a 2×1×1 mesh. First r²SCAN+U, then HSE06:

```
 spin component 2
 k-point     3 :       0.0000    0.5000    0.5000
  band No.  band energies     occupation
     79       3.1581      1.00000
     80       3.5652      0.00000
     81       4.3870      0.00000
     82       4.5351      0.00000
```

```
 spin component 2
 k-point     3 :       0.0000    0.5000    0.5000
  band No.  band energies     occupation
     79       2.6607      0.99912
     80       3.0957      0.00000
     81       4.4746      0.00000
     82       4.6942      0.00000
 spin component 2
 k-point     4 :       0.2500    0.5000    0.5000
  band No.  band energies     occupation
     79       2.7800      0.00626
     80       2.9943      0.00000
     81       4.4570      0.00000
     82       4.6805      0.00000
```

Filled bands are counted from the number of electrons, so the lower half of each point's levels is filled. VASP prints other occupations for some, since it smears them, and points of no weight don't set its Fermi level.

Here the gaps are 4.3870 − 3.5652 = 0.822 eV and 4.4570 − 3.0957 = 1.361 eV, so the hybrid's change is +0.539 eV. HSE06's gaps on the two meshes differ by |1.4684 − 1.3613| = 0.1071 eV.

r²SCAN+U was also run with spinors and spin–orbit coupling, self-consistently on a 2×2×2 mesh with the points where the band edges lay without a U added, and with the spins along z. Without the coupling it gave edges that are already printed above. These are the edges with it, where each level holds one electron.

```
 k-point     7 :       0.0000    0.5000    0.5000
  band No.  band energies     occupation
    165       3.2287      1.00000
    166       3.2709      1.00000
    167       3.4725      1.00000
    168       3.6074      1.00000
    169       4.3994      0.00000
    170       4.4870      0.00000
    171       4.8073      0.00000
    172       4.9583      0.00000
 k-point     8 :       0.5000    0.5000    0.5000
  band No.  band energies     occupation
    165       3.3378      1.00000
    166       3.3819      1.00000
    167       3.4232      1.00000
    168       3.4494      1.00000
    169       4.3700      0.00000
    170       4.5650      0.00000
    171       4.6913      0.00000
    172       5.0910      0.00000
```

The gap goes from 4.3669 − 3.5985 = 0.768 eV to 4.3700 − 3.6074 = 0.763 eV, a change of -0.006 eV. Added to HSE06's gap, that gives 1.46 eV. The spectrum below leaves the coupling out.

#### Which transitions are allowed

A transition's oscillator strength along an axis is f = ΔE |r|² / (ħ²/2m), with r the dipole between its two states, read from VASP's file WAVEDER. It is added up over degenerate levels, for one spin. ħ²/2m is 3.810 eV Å². Here and below, physical constants are CODATA's. V1 is the highest filled band and C1 the lowest empty one. Here a transition counts as allowed if f reaches 0.05 along some axis, as forbidden if it stays under 0.001, and as weak in between. These are the lowest at the points of the further run, among those from at most the 11 highest filled bands to at most the 7 lowest empty ones, with r²SCAN+rVV10+U's own energies.

At (0, 0.5, 0.5):

| ΔE (eV) | Spin | From | To | r² along x, y, z (Å²) | f along x | f along y | f along z | Kind |
| --- | --- | --- | --- | --- | --- | --- | --- | --- |
| 0.828 | 2 | V1 (Cu d 70% and O p 18%) | C1 (Co d 68%, O p 13% and Cu d 10%) | 0.0417, 0.5011, 0.8232 | 0.0091 | 0.1090 | 0.1790 | allowed |
| 0.903 | 2 | V1 (Cu d 70% and O p 18%) | C2 (Co d 72% and O p 11%) | 0.3596, 0.7581, 0.7357 | 0.0852 | 0.1796 | 0.1743 | allowed |
| 1.205 | 2 | V1 (Cu d 70% and O p 18%) | C3 (Co d 75% and O p 15%) | 0.0029, 0.0682, 0.2347 | 0.0009 | 0.0216 | 0.0742 | allowed |
| 1.211 | 2 | V2 (Cu d 70% and O p 10%) | C1 (Co d 68%, O p 13% and Cu d 10%) | 0.0075, 0.0139, 0.3778 | 0.0024 | 0.0044 | 0.1201 | allowed |
| 1.286 | 2 | V2 (Cu d 70% and O p 10%) | C2 (Co d 72% and O p 11%) | 0.0269, 0.0361, 0.0751 | 0.0091 | 0.0122 | 0.0253 | weak |
| 1.364 | 2 | V1 (Cu d 70% and O p 18%) | C4 (Co d 62% and O p 21%) | 0.3688, 0.0129, 0.1010 | 0.1321 | 0.0046 | 0.0362 | allowed |
| 1.453 | 2 | V3 (Cu d 70% and O p 15%) | C1 (Co d 68%, O p 13% and Cu d 10%) | 0.1300, 0.0134, 0.0445 | 0.0496 | 0.0051 | 0.0170 | weak |
| 1.527 | 2 | V3 (Cu d 70% and O p 15%) | C2 (Co d 72% and O p 11%) | 0.0504, 0.1959, 0.1592 | 0.0202 | 0.0785 | 0.0638 | allowed |
| 1.530 | 2 | V4 (Cu d 67% and O p 21%) | C1 (Co d 68%, O p 13% and Cu d 10%) | 0.3285, 0.0517, 0.2054 | 0.1320 | 0.0208 | 0.0825 | allowed |
| 1.588 | 2 | V2 (Cu d 70% and O p 10%) | C3 (Co d 75% and O p 15%) | 0.0016, 0.0539, 0.1318 | 0.0006 | 0.0225 | 0.0549 | allowed |
| 1.605 | 2 | V4 (Cu d 67% and O p 21%) | C2 (Co d 72% and O p 11%) | 0.0038, 0.0760, 0.0043 | 0.0016 | 0.0320 | 0.0018 | weak |
| 1.687 | 2 | V1 (Cu d 70% and O p 18%) | C5 (Co d 79% and O p 10%) | 0.0527, 0.0049, 0.0031 | 0.0233 | 0.0022 | 0.0014 | weak |

At (0.25, 0.5, 0.5):

| ΔE (eV) | Spin | From | To | r² along x, y, z (Å²) | f along x | f along y | f along z | Kind |
| --- | --- | --- | --- | --- | --- | --- | --- | --- |
| 0.913 | 2 | V1 (Cu d 69% and O p 17%) | C1 (Co d 79%) | 0.0071, 1.3234, 0.7350 | 0.0017 | 0.3171 | 0.1761 | allowed |
| 1.064 | 2 | V1 (Cu d 69% and O p 17%) | C2 (Co d 65%, O p 16% and Cu d 12%) | 0.0988, 0.0320, 0.5399 | 0.0276 | 0.0089 | 0.1508 | allowed |
| 1.087 | 2 | V2 (Cu d 72% and O p 12%) | C1 (Co d 79%) | 0.0918, 0.2644, 0.1156 | 0.0262 | 0.0754 | 0.0330 | allowed |
| 1.196 | 2 | V1 (Cu d 69% and O p 17%) | C3 (Co d 74% and O p 14%) | 0.0024, 0.0141, 0.3541 | 0.0008 | 0.0044 | 0.1112 | allowed |
| 1.238 | 2 | V2 (Cu d 72% and O p 12%) | C2 (Co d 65%, O p 16% and Cu d 12%) | 0.2313, 0.2682, 0.1664 | 0.0751 | 0.0872 | 0.0541 | allowed |
| 1.370 | 2 | V2 (Cu d 72% and O p 12%) | C3 (Co d 74% and O p 14%) | 0.0668, 0.0345, 0.2496 | 0.0240 | 0.0124 | 0.0897 | allowed |
| 1.482 | 2 | V3 (Cu d 66% and O p 23%) | C1 (Co d 79%) | 0.2219, 0.0067, 0.0937 | 0.0863 | 0.0026 | 0.0364 | allowed |
| 1.517 | 2 | V1 (Cu d 69% and O p 17%) | C4 (Co d 66% and O p 17%) | 0.0445, 0.1898, 0.0832 | 0.0177 | 0.0756 | 0.0331 | allowed |
| 1.580 | 2 | V4 (Cu d 71% and O p 17%) | C1 (Co d 79%) | 0.0050, 0.0649, 0.1683 | 0.0021 | 0.0269 | 0.0698 | allowed |
| 1.633 | 2 | V3 (Cu d 66% and O p 23%) | C2 (Co d 65%, O p 16% and Cu d 12%) | 0.0305, 0.1571, 0.1324 | 0.0131 | 0.0674 | 0.0568 | allowed |
| 1.691 | 2 | V2 (Cu d 72% and O p 12%) | C4 (Co d 66% and O p 17%) | 0.1263, 0.2654, 0.0150 | 0.0560 | 0.1178 | 0.0067 | allowed |
| 1.732 | 2 | V4 (Cu d 71% and O p 17%) | C2 (Co d 65%, O p 16% and Cu d 12%) | 0.0136, 0.0032, 0.0023 | 0.0062 | 0.0015 | 0.0010 | weak |

At Γ:

| ΔE (eV) | Spin | From | To | r² along x, y, z (Å²) | f along x | f along y | f along z | Kind |
| --- | --- | --- | --- | --- | --- | --- | --- | --- |
| 1.340 | 2 | V1 (Cu d 75% and O p 11%) | C1 (Co d 70% and O p 15%) | 1.7859, 0.0082, 0.0087 | 0.6282 | 0.0029 | 0.0031 | allowed |
| 1.504 | 2 | V1 (Cu d 75% and O p 11%) | C2 (Co d 73% and O p 15%) | 0.0006, 0.0044, 0.0573 | 0.0003 | 0.0017 | 0.0226 | weak |
| 1.554 | 2 | V2 (Cu d 75% and O p 10%) | C1 (Co d 70% and O p 15%) | 0.2296, 0.0340, 0.0109 | 0.0937 | 0.0139 | 0.0044 | allowed |
| 1.566 | 2 | V3 (Cu d 66% and O p 22%) | C1 (Co d 70% and O p 15%) | 0.1419, 0.0243, 0.0003 | 0.0583 | 0.0100 | 0.0001 | allowed |
| 1.627 | 2 | V1 (Cu d 75% and O p 11%) | C3 (Co d 72% and O p 15%) | 0.2777, 0.0012, 0.0239 | 0.1186 | 0.0005 | 0.0102 | allowed |
| 1.718 | 2 | V2 (Cu d 75% and O p 10%) | C2 (Co d 73% and O p 15%) | 0.0023, 0.0814, 0.2532 | 0.0010 | 0.0367 | 0.1142 | allowed |
| 1.730 | 2 | V3 (Cu d 66% and O p 22%) | C2 (Co d 73% and O p 15%) | 0.0300, 0.0577, 0.0369 | 0.0136 | 0.0262 | 0.0168 | weak |
| 1.748 | 2 | V4 (Cu d 76% and O p 15%) | C1 (Co d 70% and O p 15%) | 0.0011, 0.1204, 0.0013 | 0.0005 | 0.0552 | 0.0006 | allowed |
| 1.780 | 2 | V1 (Cu d 75% and O p 11%) | C4 (Co d 62%, O p 18% and Cu d 10%) | 0.4145, 0.0205, 0.0114 | 0.1937 | 0.0096 | 0.0053 | allowed |
| 1.842 | 2 | V2 (Cu d 75% and O p 10%) | C3 (Co d 72% and O p 15%) | 0.0655, 0.1365, 0.1028 | 0.0317 | 0.0660 | 0.0497 | allowed |
| 1.843 | 1 | V1 (Cu d 61% and O p 27%) | C1 (Cu d 61%, O s 13% and O p 10%) | 0.0012, 0.0057, 0.0091 | 0.0006 | 0.0028 | 0.0044 | weak |
| 1.853 | 2 | V3 (Cu d 66% and O p 22%) | C3 (Co d 72% and O p 15%) | 0.0000, 0.0420, 0.0010 | 0.0000 | 0.0204 | 0.0005 | weak |

The lowest transition, at (0, 0.5, 0.5), goes from Cu d 70% and O p 18% to Co d 68%, O p 13% and Cu d 10%. It is allowed, with f = 0.179 along z.

#### The spectrum

These are rows of VASP's imaginary part, every 0.1 eV and then every 0.5, on the 4×4×4 mesh, from just under the gap, before any shift.

```
  frequency dependent IMAGINARY DIELECTRIC FUNCTION (independent particle, no local field effects) density-density
     E(ev)      X         Y         Z        XY        YZ        ZX
    0.600000    0.000000    0.000000    0.000000    0.000000    0.000000    0.000000
    0.700000    0.000000    0.000000    0.000000    0.000000    0.000000    0.000000
    0.800000    0.000000    0.000000    0.000000    0.000000    0.000000    0.000000
    0.900000    0.109868    0.254187    0.206363   -0.019806    0.202059   -0.030342
    1.000000    1.011290    1.802086    0.975013   -0.137771    0.917529   -0.026844
    1.100000    2.124993    2.868361    1.651359   -0.164583    1.040546   -0.028681
    1.200000    3.098607    2.802517    2.663659    0.221839    0.730211    0.110475
    1.300000    4.138027    2.758755    3.939426    0.427391    0.355442   -0.017727
    1.400000    3.264990    2.740192    3.235949    0.271825    0.401262   -0.063610
    1.500000    4.158986    2.478235    2.973885    0.434838    0.501674   -0.097426
    1.600000    3.832130    2.616423    3.671849    0.511624    0.090359   -0.051885
    1.700000    2.680193    2.488728    4.320623    0.639237   -0.333989   -0.297702
    1.800000    4.405417    4.072990    3.883936    1.268791   -0.334878   -0.813724
    1.900000    3.592733    3.395515    3.324591    1.057205   -0.105528   -0.659134
    2.000000    3.119046    3.486778    3.216312    0.890613    0.287278   -0.246480
    2.100000    2.732431    4.211442    3.766826    0.687147    1.405254   -0.089912
    2.200000    2.669477    4.469698    3.745341    0.297865    1.002243    0.065357
    2.300000    2.319358    4.604460    3.284635    0.197881    1.220301   -0.093611
    2.400000    2.637545    3.028034    3.464704   -0.164722    0.915126    0.010611
    2.500000    2.481014    2.251184    2.832521    0.127731    0.150588    0.216668
    2.600000    2.375942    2.603630    3.997072    0.268648   -0.045423    0.183449
    2.700000    2.562823    2.865563    4.463922    0.310556   -0.037480   -0.099850
    2.800000    2.265218    2.532174    4.650341   -0.036002   -0.061221    0.044935
    2.900000    2.534600    2.618397    4.003158   -0.044056    0.069064    0.027823
    3.000000    2.808096    2.681652    3.626056    0.370902    0.021379   -0.274912
    3.100000    3.342901    3.090864    3.500979    0.221720   -0.223070   -0.105024
    3.200000    2.843376    2.761854    2.985446    0.078046   -0.150334   -0.128475
    3.300000    3.017766    2.988422    3.032799    0.020982   -0.038338   -0.125647
    3.400000    3.328223    3.208216    3.231890   -0.099685    0.043309   -0.470740
    3.500000    3.989162    3.978313    3.259753   -0.116772   -0.003325   -0.330042
    3.600000    3.826915    4.407731    3.763859   -0.008660    0.317558   -0.167141
    3.700000    4.147327    4.069928    3.027824    0.193223    0.155877   -0.182654
    3.800000    4.109085    4.485210    3.519614    0.311560    0.234932   -0.059379
    3.900000    3.983890    3.961985    3.452296    0.219665   -0.005855   -0.108181
    4.000000    5.422011    4.962572    3.909022    0.366509   -0.160865   -0.001814
    4.100000    5.915660    4.396513    3.844612    0.434927   -0.394462   -0.297863
    4.200000    5.976485    4.077887    3.510558    0.420959   -0.396799   -0.220257
    4.300000    5.391372    4.247292    3.439384    0.321957   -0.253833    0.045883
    4.400000    5.007133    4.165122    3.630735    0.250269   -0.235332    0.364767
    4.500000    5.011204    4.290627    4.285824    0.176423    0.436988    0.382874
    4.600000    4.433787    4.141065    3.943679    0.068890    0.400163    0.287323
    4.700000    4.209205    4.146855    4.185698   -0.021590    0.299525    0.294586
    4.800000    4.170068    4.329686    4.159370   -0.239032    0.031378    0.078409
    4.900000    4.224204    4.692680    4.471933   -0.188082    0.298245   -0.012852
    5.000000    4.060170    4.052686    3.990502   -0.331356    0.579680    0.083050
    5.100000    4.036907    4.167897    4.112694   -0.376217    0.653258    0.057128
    5.200000    3.687481    4.153391    4.242840   -0.351070    0.859619   -0.045238
    5.300000    3.901328    4.267293    4.479717   -0.301645    0.760887   -0.100659
    5.400000    3.940517    4.515075    4.414958   -0.226170    0.489180    0.093621
    5.500000    3.822816    3.955007    3.839490   -0.185634    0.503671    0.117570
    5.600000    3.897544    3.973626    4.046070   -0.180849    0.416367    0.006405
    5.700000    3.615739    3.597971    3.570046   -0.104012    0.342770    0.042021
    5.800000    3.724436    3.462051    3.685509   -0.017794    0.147199    0.167697
    5.900000    3.686944    3.550202    3.620004    0.169332    0.183326    0.159710
    6.000000    3.498148    3.347711    3.233833    0.111219    0.251467   -0.014919
    6.100000    3.221737    3.188855    3.200937    0.132881    0.099408   -0.145405
    6.200000    3.293945    3.336899    3.535539   -0.045058    0.018336   -0.238601
    6.300000    3.333469    3.075607    3.236272   -0.009470   -0.120623   -0.118433
    6.400000    3.145291    3.017324    3.102775    0.087503   -0.123072   -0.340011
    6.500000    3.367493    3.076755    3.120388   -0.012805   -0.056647   -0.021373
    6.600000    3.082886    2.470485    2.710673   -0.048997   -0.151040    0.114012
    6.700000    2.940974    2.673062    2.789180   -0.101419   -0.083537    0.020550
    6.800000    3.211352    2.872367    2.877175   -0.123664   -0.137874    0.013474
    6.900000    2.751014    2.734669    2.809925   -0.174831   -0.282181    0.039845
    7.000000    3.154853    2.957434    3.077863   -0.315354   -0.281486    0.102002
    7.100000    3.269679    2.979154    3.106009   -0.101883   -0.270212    0.211740
    7.200000    3.050288    2.829058    2.921807   -0.172958   -0.234946    0.227363
    7.300000    2.829354    2.866481    2.843885   -0.197043   -0.257268    0.280097
    7.400000    2.716608    2.860151    3.051794   -0.162337   -0.367276    0.263735
    7.500000    2.654543    2.595101    2.933650   -0.148589   -0.202362    0.196316
    7.600000    2.641546    2.587593    2.814333   -0.026152   -0.127902    0.147522
    7.700000    2.529428    2.672628    2.679751   -0.061451   -0.165471    0.114198
    7.800000    2.605988    3.014997    2.788238   -0.058259   -0.123468    0.108874
    7.900000    2.575155    2.724381    2.812483   -0.137737    0.039957    0.016823
    8.000000    2.435155    2.468445    2.719565   -0.022276   -0.029838    0.018279
    8.100000    2.448226    2.458640    2.788800    0.012324   -0.067166    0.074973
    8.200000    2.302878    2.280465    2.562427   -0.060853   -0.113840    0.011605
    8.300000    2.289587    2.263942    2.495993   -0.038821   -0.182826   -0.048551
    8.400000    2.330285    2.305966    2.459978   -0.084208   -0.047919   -0.015461
    8.500000    2.103366    2.227464    2.427822   -0.064930   -0.084200    0.001594
    8.600000    2.140235    2.258015    2.423063    0.008073   -0.137648   -0.052477
    8.700000    2.101713    2.187262    2.348576   -0.027104   -0.145523   -0.091474
    8.800000    2.092220    2.244669    2.168544   -0.025023   -0.174282   -0.088358
    8.900000    2.031103    2.173920    2.070903   -0.107319   -0.188357   -0.082859
    9.000000    2.047780    2.188072    2.163811   -0.139343   -0.161398   -0.050609
    9.100000    2.070747    2.258682    2.184161   -0.121024   -0.203895    0.026530
    9.200000    2.285726    2.315503    2.303985   -0.133200   -0.367473    0.092845
    9.300000    2.035579    2.113851    2.218962   -0.092994   -0.396264    0.100372
    9.400000    2.038257    2.126802    2.104070   -0.077509   -0.300315    0.098437
    9.500000    2.021296    2.161432    2.109561   -0.077481   -0.170178    0.053452
    9.600000    2.097702    2.125030    2.082462   -0.084415   -0.272650    0.028814
    9.700000    2.082533    2.045444    2.026539   -0.076021   -0.161284    0.011186
    9.800000    2.238344    2.217112    2.192655   -0.047719   -0.159702   -0.038063
    9.900000    2.114651    2.084649    1.981834    0.022168    0.005015   -0.030979
   10.000000    2.209049    2.273955    2.129416   -0.020569   -0.036891   -0.055161
   10.100000    2.263714    2.454190    2.198618   -0.008920   -0.094119   -0.075065
   10.200000    2.026070    2.089629    2.015853    0.044252   -0.077731   -0.047218
   10.300000    2.125296    2.119901    2.047043    0.004285   -0.068202   -0.010709
   10.400000    2.184513    2.020347    2.067027   -0.019855   -0.021622    0.021786
   10.500000    2.089403    1.872582    1.870949   -0.032435   -0.019539   -0.016851
   10.600000    2.071822    1.956050    1.874301    0.007818    0.032245   -0.087426
   10.700000    2.187971    1.944969    1.815023    0.049321    0.092563   -0.097333
   10.800000    1.965251    1.905967    1.912953    0.034523    0.056618   -0.077079
   11.000000    1.828947    1.883428    1.802556   -0.016574   -0.014468   -0.088669
   11.500000    1.712058    1.789656    1.801517    0.045368   -0.121395   -0.019871
   12.000000    1.577404    1.719239    1.694440    0.102743   -0.169507   -0.030824
   12.500000    1.464423    1.656267    1.541391    0.083437   -0.109243   -0.044970
   13.000000    1.475778    1.620625    1.592674    0.072574   -0.134072   -0.101408
   13.500000    1.419413    1.403104    1.530108    0.031964   -0.049998   -0.055817
   14.000000    1.334892    1.294361    1.343066    0.055726   -0.001630   -0.012620
   14.500000    1.255845    1.204017    1.330463    0.021393   -0.005795    0.016158
   15.000000    1.169651    1.201089    1.167673    0.014374   -0.008136    0.011824
   15.500000    1.204753    1.209142    1.171651   -0.001662    0.025555   -0.034389
   16.000000    1.086685    1.036217    1.034009    0.000199   -0.003608   -0.008891
   16.500000    0.934462    0.977360    0.939095   -0.012408   -0.022497    0.004881
   17.000000    0.946013    0.994539    1.012779    0.004850   -0.005475    0.004359
   17.500000    0.992761    0.987281    1.011029    0.006527   -0.025264    0.011582
   18.000000    0.947466    0.989235    0.949072   -0.015619   -0.032371    0.018537
   18.500000    0.919992    0.946296    0.973279    0.002973   -0.034175    0.054189
   19.000000    0.927304    0.915106    0.930314   -0.000597    0.040936    0.028910
   19.500000    0.921149    0.868458    0.843219   -0.003203    0.039604    0.018624
   20.000000    0.897475    0.858628    0.899095   -0.026210    0.057042    0.046268
   20.500000    1.007361    0.951057    0.946568   -0.025391    0.079320    0.029797
   21.000000    1.108770    1.045198    1.026460   -0.036962    0.047875    0.075533
   21.500000    1.130318    0.916185    0.896125   -0.076418    0.007356    0.034253
   22.000000    1.013368    0.982772    0.886712   -0.091937   -0.073957    0.037469
   22.500000    1.111112    1.216112    1.100532   -0.020483    0.191551    0.104611
   23.000000    1.468261    1.251709    1.263398   -0.155890    0.117039    0.051740
   23.500000    1.098553    1.407766    1.249244    0.052073    0.067618   -0.028238
   24.000000    1.231443    1.183497    1.223310    0.020882    0.069151    0.046013
```

Every transition under 30 eV was moved up by the 0.669 eV that brings the gap to HSE06's, with its dipole kept, and ε₁ was found again. That takes the mean static permittivity from 6.67 to 5.70, with principal values from 5.35 to 5.97.

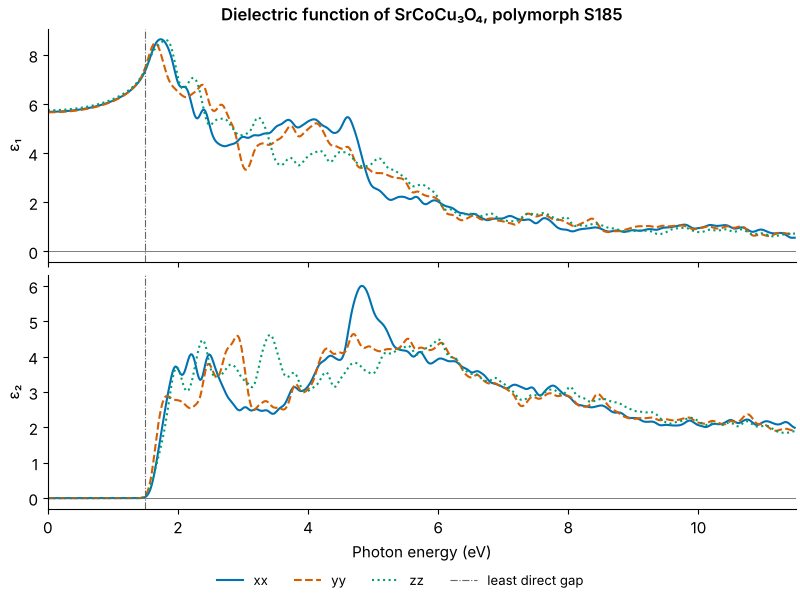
The real (top) and imaginary (bottom) diagonal parts of the dielectric tensor from independent transitions in r²SCAN+rVV10+U, moved up by 0.67 eV to HSE06's gap, smoothed by 0.05 eV.

The table gives the tensor that results, in the axes above, each value as a mean over 0.02 eV. The complex index is n + ik = √ε, the absorption coefficient is α = 4πk/λ, and the reflectance face on is |(√ε − 1)/(√ε + 1)|². In the table n, k and α are those of the mean of the tensor's diagonal, and R is the mean over its three principal polarisations.

| Energy (eV) | ε₁ xx | ε₁ yy | ε₁ zz | ε₁ xy | ε₁ xz | ε₁ yz | ε₂ xx | ε₂ yy | ε₂ zz | ε₂ xy | ε₂ xz | ε₂ yz | n | k | α (1/µm) | R (%) |
| --- | --- | --- | --- | --- | --- | --- | --- | --- | --- | --- | --- | --- | --- | --- | --- | --- |
| 0.0 | 5.69 | 5.67 | 5.75 | 0.20 | -0.07 | 0.24 | 0.00 | 0.00 | 0.00 | 0.00 | 0.00 | 0.00 | 2.388 | 0.000 | 0.00 | 16.8 |
| 0.5 | 5.78 | 5.76 | 5.85 | 0.21 | -0.08 | 0.25 | 0.00 | 0.00 | 0.00 | 0.00 | 0.00 | 0.00 | 2.408 | 0.000 | 0.00 | 17.1 |
| 0.6 | 5.83 | 5.81 | 5.89 | 0.21 | -0.08 | 0.26 | 0.00 | 0.00 | 0.00 | 0.00 | 0.00 | 0.00 | 2.417 | 0.000 | 0.00 | 17.2 |
| 0.7 | 5.88 | 5.86 | 5.95 | 0.21 | -0.08 | 0.27 | 0.00 | 0.00 | 0.00 | 0.00 | 0.00 | 0.00 | 2.429 | 0.000 | 0.00 | 17.3 |
| 0.8 | 5.95 | 5.93 | 6.02 | 0.22 | -0.08 | 0.28 | 0.00 | 0.00 | 0.00 | 0.00 | 0.00 | 0.00 | 2.443 | 0.000 | 0.00 | 17.5 |
| 0.9 | 6.04 | 6.01 | 6.10 | 0.23 | -0.09 | 0.29 | 0.00 | 0.00 | 0.00 | 0.00 | 0.00 | 0.00 | 2.460 | 0.000 | 0.00 | 17.8 |
| 1.0 | 6.14 | 6.12 | 6.20 | 0.23 | -0.09 | 0.31 | 0.00 | 0.00 | 0.00 | 0.00 | 0.00 | 0.00 | 2.480 | 0.000 | 0.00 | 18.1 |
| 1.1 | 6.26 | 6.24 | 6.33 | 0.24 | -0.09 | 0.34 | 0.00 | 0.00 | 0.00 | 0.00 | 0.00 | 0.00 | 2.505 | 0.000 | 0.00 | 18.4 |
| 1.2 | 6.42 | 6.41 | 6.48 | 0.26 | -0.10 | 0.37 | 0.00 | 0.00 | 0.00 | 0.00 | 0.00 | 0.00 | 2.537 | 0.000 | 0.00 | 18.9 |
| 1.3 | 6.62 | 6.62 | 6.68 | 0.27 | -0.10 | 0.42 | 0.00 | 0.00 | 0.00 | 0.00 | 0.00 | 0.00 | 2.577 | 0.000 | 0.00 | 19.4 |
| 1.4 | 6.90 | 6.92 | 6.96 | 0.28 | -0.11 | 0.50 | 0.00 | 0.00 | 0.00 | 0.00 | 0.00 | 0.00 | 2.631 | 0.000 | 0.00 | 20.1 |
| 1.5 | 7.33 | 7.44 | 7.40 | 0.29 | -0.13 | 0.69 | 0.00 | 0.01 | 0.00 | 0.00 | 0.00 | 0.00 | 2.719 | 0.001 | 0.01 | 21.3 |
| 1.6 | 8.14 | 8.45 | 8.11 | 0.29 | -0.13 | 1.01 | 0.27 | 0.55 | 0.40 | -0.04 | -0.04 | 0.39 | 2.870 | 0.071 | 1.15 | 23.3 |
| 1.7 | 8.68 | 8.44 | 8.40 | 0.42 | -0.10 | 0.62 | 1.35 | 2.21 | 1.17 | -0.15 | -0.01 | 1.01 | 2.929 | 0.269 | 4.63 | 24.5 |
| 1.8 | 8.63 | 7.44 | 8.67 | 0.73 | -0.08 | 0.02 | 2.48 | 2.98 | 1.94 | -0.10 | -0.02 | 0.95 | 2.903 | 0.425 | 7.76 | 24.8 |
| 1.9 | 8.06 | 6.76 | 8.52 | 0.72 | -0.21 | -0.24 | 3.43 | 2.80 | 3.34 | 0.28 | 0.13 | 0.61 | 2.845 | 0.561 | 10.80 | 24.6 |
| 2.0 | 6.59 | 6.52 | 6.98 | 0.51 | -0.27 | -0.09 | 3.69 | 2.82 | 3.88 | 0.38 | -0.04 | 0.36 | 2.667 | 0.649 | 13.15 | 23.0 |
| 2.1 | 6.83 | 6.25 | 6.49 | 0.61 | -0.24 | -0.01 | 3.32 | 2.69 | 2.94 | 0.32 | 0.05 | 0.49 | 2.617 | 0.570 | 12.13 | 21.9 |
| 2.2 | 6.20 | 6.43 | 7.13 | 0.67 | -0.33 | -0.43 | 4.27 | 2.42 | 3.07 | 0.50 | -0.06 | 0.34 | 2.639 | 0.616 | 13.74 | 22.6 |
| 2.3 | 5.13 | 6.49 | 7.06 | 0.67 | -0.53 | -0.42 | 3.48 | 2.72 | 4.17 | 0.56 | -0.16 | 0.05 | 2.583 | 0.669 | 15.59 | 22.1 |
| 2.4 | 6.21 | 7.19 | 5.72 | 0.80 | -0.67 | -0.10 | 3.76 | 3.62 | 4.97 | 1.32 | -1.05 | -0.87 | 2.642 | 0.779 | 18.95 | 23.6 |
| 2.5 | 4.89 | 5.77 | 5.00 | 0.04 | 0.09 | 0.59 | 4.26 | 3.79 | 3.57 | 1.20 | -0.63 | -0.10 | 2.421 | 0.800 | 20.26 | 21.7 |
| 2.6 | 4.42 | 5.70 | 5.47 | -0.24 | 0.37 | 0.78 | 3.56 | 3.18 | 3.54 | 0.99 | -0.55 | -0.18 | 2.390 | 0.717 | 18.90 | 20.8 |
| 2.7 | 4.26 | 6.16 | 5.53 | -0.36 | 0.39 | 1.31 | 3.25 | 4.04 | 3.58 | 1.03 | -0.32 | 0.81 | 2.424 | 0.748 | 20.46 | 21.1 |
| 2.8 | 4.45 | 5.34 | 5.23 | -0.65 | 0.41 | 0.32 | 2.87 | 4.38 | 4.01 | 0.68 | 0.14 | 1.52 | 2.373 | 0.791 | 22.44 | 21.0 |
| 2.9 | 4.37 | 4.81 | 4.77 | -0.65 | 0.09 | 0.05 | 2.55 | 4.79 | 3.80 | 0.16 | -0.11 | 1.09 | 2.302 | 0.807 | 23.72 | 20.3 |
| 3.0 | 4.81 | 3.24 | 4.75 | -0.57 | 0.27 | -0.47 | 2.58 | 3.93 | 3.27 | 0.13 | 0.09 | 1.16 | 2.195 | 0.742 | 22.57 | 19.1 |
| 3.1 | 4.56 | 3.36 | 4.70 | -0.12 | 0.21 | -1.04 | 2.37 | 2.65 | 3.23 | -0.05 | 0.07 | 0.74 | 2.149 | 0.640 | 20.11 | 17.4 |
| 3.2 | 4.75 | 4.41 | 5.60 | -0.08 | 0.05 | -0.76 | 2.72 | 2.64 | 3.29 | 0.22 | 0.18 | 0.06 | 2.305 | 0.626 | 20.29 | 18.5 |
| 3.3 | 4.85 | 4.49 | 5.36 | -0.23 | -0.18 | -0.49 | 2.44 | 2.64 | 4.20 | 0.24 | 0.13 | -0.04 | 2.312 | 0.669 | 22.38 | 19.0 |
| 3.4 | 4.72 | 4.23 | 4.71 | -0.42 | -0.06 | -0.39 | 2.48 | 2.66 | 4.66 | 0.19 | -0.13 | -0.12 | 2.254 | 0.725 | 24.98 | 19.0 |
| 3.5 | 5.16 | 4.56 | 3.59 | -0.20 | -0.07 | -0.21 | 2.34 | 2.48 | 4.09 | 0.02 | 0.09 | -0.14 | 2.211 | 0.672 | 23.84 | 18.3 |
| 3.6 | 5.16 | 4.53 | 3.32 | 0.00 | -0.26 | -0.20 | 2.59 | 2.49 | 3.62 | -0.06 | -0.14 | 0.02 | 2.185 | 0.664 | 24.21 | 17.9 |
| 3.7 | 5.42 | 5.07 | 3.85 | -0.10 | -0.05 | -0.26 | 2.94 | 2.67 | 3.44 | 0.41 | -0.24 | 0.01 | 2.283 | 0.661 | 24.77 | 18.8 |
| 3.8 | 4.99 | 4.92 | 3.72 | -0.26 | -0.08 | -0.05 | 3.37 | 3.72 | 3.92 | 0.21 | -0.22 | -0.09 | 2.279 | 0.806 | 31.03 | 20.2 |
| 3.9 | 5.15 | 4.81 | 3.62 | -0.27 | -0.05 | 0.02 | 3.11 | 2.91 | 3.05 | 0.05 | -0.19 | -0.17 | 2.233 | 0.678 | 26.78 | 18.2 |
| 4.0 | 5.35 | 5.01 | 3.88 | -0.24 | -0.15 | 0.11 | 3.20 | 3.09 | 3.00 | -0.02 | -0.21 | 0.09 | 2.282 | 0.679 | 27.51 | 18.7 |
| 4.1 | 5.43 | 5.27 | 3.96 | -0.13 | 0.11 | -0.03 | 3.51 | 3.35 | 3.16 | -0.08 | -0.38 | 0.07 | 2.324 | 0.718 | 29.84 | 19.6 |
| 4.2 | 5.06 | 5.01 | 4.16 | -0.02 | 0.23 | 0.08 | 3.92 | 4.13 | 3.45 | -0.13 | -0.26 | 0.12 | 2.328 | 0.823 | 35.04 | 20.7 |
| 4.3 | 5.09 | 4.41 | 3.66 | 0.21 | 0.16 | -0.16 | 4.07 | 4.42 | 3.83 | 0.11 | -0.22 | 0.29 | 2.280 | 0.901 | 39.27 | 21.2 |
| 4.4 | 4.73 | 4.30 | 3.82 | 0.06 | 0.22 | -0.20 | 3.93 | 3.96 | 2.93 | 0.20 | -0.12 | 0.11 | 2.223 | 0.811 | 36.15 | 19.4 |
| 4.5 | 4.87 | 4.08 | 4.00 | -0.06 | 0.13 | -0.30 | 3.80 | 4.14 | 3.48 | 0.19 | -0.11 | 0.13 | 2.244 | 0.848 | 38.70 | 20.2 |
| 4.6 | 5.70 | 4.37 | 4.08 | 0.04 | 0.23 | -0.34 | 4.41 | 4.06 | 3.66 | 0.19 | -0.04 | -0.02 | 2.338 | 0.865 | 40.33 | 21.3 |
| 4.7 | 5.06 | 3.75 | 3.75 | 0.03 | -0.03 | -0.31 | 5.49 | 4.76 | 3.81 | 0.48 | -0.19 | -0.27 | 2.289 | 1.024 | 48.79 | 22.7 |
| 4.8 | 4.14 | 3.36 | 3.45 | -0.19 | 0.28 | -0.09 | 6.16 | 4.31 | 3.81 | 0.44 | -0.30 | -0.47 | 2.196 | 1.083 | 52.71 | 22.6 |
| 4.9 | 3.18 | 3.59 | 3.55 | -0.31 | 0.51 | 0.22 | 5.93 | 4.29 | 3.58 | 0.45 | -0.20 | -0.49 | 2.143 | 1.073 | 53.30 | 22.4 |
| 5.0 | 2.58 | 3.21 | 3.59 | -0.37 | 0.54 | 0.30 | 5.23 | 4.17 | 3.44 | 0.36 | 0.12 | -0.32 | 2.052 | 1.042 | 52.80 | 21.4 |
| 5.1 | 2.50 | 3.18 | 3.89 | -0.48 | 0.32 | 0.72 | 5.03 | 4.09 | 3.86 | 0.20 | 0.40 | -0.09 | 2.069 | 1.045 | 54.04 | 21.7 |
| 5.2 | 2.20 | 3.14 | 3.43 | -0.51 | 0.13 | 0.49 | 4.78 | 4.21 | 4.16 | 0.16 | 0.36 | 0.50 | 2.024 | 1.083 | 57.07 | 21.7 |
| 5.3 | 2.09 | 3.07 | 3.44 | -0.56 | 0.06 | 0.15 | 4.25 | 4.21 | 4.01 | 0.05 | 0.37 | 0.34 | 1.990 | 1.045 | 56.11 | 20.9 |
| 5.4 | 2.24 | 3.03 | 3.16 | -0.64 | -0.16 | 0.02 | 4.21 | 4.21 | 4.26 | -0.15 | 0.30 | 0.18 | 1.986 | 1.065 | 58.27 | 21.2 |
| 5.5 | 2.25 | 2.97 | 3.10 | -0.39 | -0.14 | 0.42 | 4.15 | 4.44 | 4.25 | -0.18 | 0.04 | 0.14 | 1.983 | 1.078 | 60.11 | 21.3 |
| 5.6 | 2.02 | 2.20 | 2.56 | -0.42 | 0.04 | 0.40 | 3.84 | 4.29 | 4.15 | -0.23 | 0.06 | 0.33 | 1.862 | 1.099 | 62.40 | 20.9 |
| 5.7 | 2.26 | 2.58 | 2.74 | -0.34 | -0.06 | 0.30 | 4.30 | 4.37 | 4.07 | -0.37 | 0.06 | 0.69 | 1.932 | 1.099 | 63.48 | 21.1 |
| 5.8 | 1.85 | 2.29 | 2.75 | -0.18 | -0.08 | 0.15 | 3.97 | 4.20 | 4.28 | -0.43 | 0.05 | 0.69 | 1.876 | 1.106 | 65.01 | 20.9 |
| 5.9 | 2.11 | 2.22 | 2.50 | -0.08 | -0.06 | -0.15 | 3.80 | 4.18 | 4.28 | -0.37 | -0.11 | 0.85 | 1.865 | 1.096 | 65.52 | 20.6 |
| 6.0 | 2.07 | 2.17 | 2.24 | 0.05 | 0.14 | -0.39 | 3.99 | 4.35 | 4.59 | -0.22 | -0.05 | 0.67 | 1.868 | 1.153 | 70.14 | 21.8 |
| 6.1 | 1.85 | 1.56 | 1.61 | 0.06 | 0.10 | -0.39 | 3.95 | 4.43 | 4.22 | -0.14 | 0.18 | 0.45 | 1.759 | 1.193 | 73.75 | 22.2 |
| 6.2 | 1.81 | 1.54 | 1.83 | 0.02 | -0.06 | -0.38 | 3.86 | 3.93 | 3.92 | -0.20 | 0.05 | 0.50 | 1.732 | 1.127 | 70.84 | 20.7 |
| 6.3 | 1.59 | 1.33 | 1.44 | 0.08 | 0.02 | -0.50 | 3.91 | 3.98 | 3.92 | -0.21 | -0.01 | 0.41 | 1.680 | 1.171 | 74.77 | 21.6 |
| 6.4 | 1.61 | 1.29 | 1.57 | 0.20 | 0.06 | -0.56 | 3.67 | 3.50 | 3.57 | 0.00 | 0.08 | 0.33 | 1.639 | 1.092 | 70.86 | 19.9 |
| 6.5 | 1.42 | 1.39 | 1.46 | 0.16 | -0.06 | -0.51 | 3.43 | 3.34 | 3.44 | 0.03 | 0.12 | 0.06 | 1.598 | 1.064 | 70.08 | 19.1 |
| 6.6 | 1.45 | 1.40 | 1.45 | -0.01 | -0.17 | -0.37 | 3.72 | 3.62 | 3.63 | 0.13 | 0.13 | 0.24 | 1.637 | 1.116 | 74.66 | 20.2 |
| 6.7 | 1.38 | 1.30 | 1.55 | -0.01 | -0.20 | -0.55 | 3.51 | 3.25 | 3.33 | 0.20 | -0.07 | 0.17 | 1.591 | 1.058 | 71.84 | 19.0 |
| 6.8 | 1.32 | 1.37 | 1.61 | -0.23 | -0.14 | -0.56 | 3.15 | 3.18 | 3.23 | 0.05 | -0.18 | 0.07 | 1.569 | 1.016 | 69.99 | 18.1 |
| 6.9 | 1.29 | 1.21 | 1.31 | -0.10 | 0.01 | -0.56 | 3.20 | 3.30 | 3.48 | 0.02 | -0.29 | -0.05 | 1.554 | 1.070 | 74.86 | 19.2 |
| 7.0 | 1.25 | 1.30 | 1.35 | -0.11 | 0.02 | -0.38 | 3.15 | 3.25 | 3.31 | 0.00 | -0.16 | -0.02 | 1.547 | 1.046 | 74.19 | 18.5 |
| 7.1 | 1.45 | 1.19 | 1.26 | -0.13 | 0.29 | -0.39 | 3.18 | 2.96 | 3.03 | 0.13 | -0.24 | -0.11 | 1.520 | 1.005 | 72.34 | 17.7 |
| 7.2 | 1.28 | 0.97 | 1.15 | -0.23 | 0.30 | -0.44 | 3.28 | 2.78 | 2.88 | -0.02 | 0.04 | -0.10 | 1.470 | 1.014 | 73.97 | 17.9 |
| 7.3 | 1.26 | 1.45 | 1.44 | -0.23 | 0.17 | -0.35 | 3.21 | 2.56 | 2.76 | -0.08 | 0.18 | -0.14 | 1.508 | 0.943 | 69.78 | 16.1 |
| 7.4 | 1.45 | 1.66 | 1.64 | -0.20 | 0.09 | -0.34 | 3.06 | 2.82 | 2.92 | -0.13 | 0.01 | -0.01 | 1.567 | 0.936 | 70.19 | 16.2 |
| 7.5 | 1.02 | 1.38 | 1.48 | -0.15 | 0.16 | -0.46 | 2.98 | 2.80 | 2.91 | -0.14 | 0.08 | -0.18 | 1.494 | 0.969 | 73.62 | 16.8 |
| 7.6 | 1.46 | 1.56 | 1.65 | -0.19 | 0.14 | -0.35 | 2.83 | 2.81 | 2.87 | -0.21 | 0.01 | -0.29 | 1.548 | 0.917 | 70.61 | 15.7 |
| 7.7 | 1.29 | 1.43 | 1.49 | -0.03 | 0.27 | -0.29 | 3.09 | 2.98 | 3.05 | -0.35 | 0.19 | -0.31 | 1.541 | 0.986 | 76.92 | 17.1 |
| 7.8 | 0.95 | 1.23 | 1.28 | -0.04 | 0.15 | -0.19 | 3.22 | 2.86 | 3.08 | -0.16 | 0.31 | -0.27 | 1.487 | 1.027 | 81.20 | 17.8 |
| 7.9 | 0.86 | 1.34 | 1.30 | 0.00 | 0.07 | -0.23 | 3.06 | 2.97 | 2.93 | -0.21 | 0.24 | -0.34 | 1.479 | 1.011 | 80.93 | 17.5 |
| 8.0 | 0.92 | 1.17 | 1.56 | 0.11 | 0.04 | -0.04 | 2.97 | 2.90 | 3.25 | -0.09 | 0.37 | -0.08 | 1.498 | 1.014 | 82.18 | 17.6 |
| 8.1 | 0.83 | 0.95 | 0.96 | 0.04 | -0.15 | -0.04 | 2.61 | 2.70 | 2.80 | -0.14 | 0.17 | -0.30 | 1.373 | 0.985 | 80.88 | 16.8 |
| 8.2 | 0.89 | 1.15 | 1.06 | 0.09 | -0.13 | -0.03 | 2.61 | 2.59 | 2.87 | -0.09 | 0.18 | -0.11 | 1.400 | 0.962 | 79.92 | 16.2 |
| 8.3 | 0.92 | 1.24 | 1.02 | 0.00 | -0.16 | -0.11 | 2.60 | 2.56 | 2.73 | -0.08 | 0.11 | -0.13 | 1.396 | 0.941 | 79.19 | 15.8 |
| 8.4 | 1.01 | 1.44 | 1.18 | 0.02 | -0.12 | -0.05 | 2.59 | 2.92 | 2.77 | -0.07 | 0.14 | -0.18 | 1.452 | 0.950 | 80.87 | 16.0 |
| 8.5 | 0.96 | 0.87 | 1.10 | -0.01 | -0.20 | 0.02 | 2.64 | 2.88 | 2.79 | -0.08 | 0.04 | -0.05 | 1.399 | 0.990 | 85.30 | 17.0 |
| 8.6 | 0.80 | 0.76 | 0.96 | 0.10 | -0.11 | -0.14 | 2.54 | 2.65 | 2.77 | -0.09 | 0.03 | -0.01 | 1.346 | 0.986 | 85.96 | 16.9 |
| 8.7 | 0.84 | 0.87 | 0.95 | 0.05 | -0.07 | -0.18 | 2.40 | 2.49 | 2.69 | -0.03 | 0.05 | -0.10 | 1.335 | 0.946 | 83.45 | 15.9 |
| 8.8 | 0.84 | 0.81 | 0.82 | -0.01 | -0.15 | -0.14 | 2.48 | 2.36 | 2.68 | 0.01 | 0.04 | -0.06 | 1.316 | 0.953 | 84.98 | 16.1 |
| 8.9 | 0.81 | 0.92 | 0.85 | 0.01 | -0.13 | -0.18 | 2.26 | 2.29 | 2.59 | -0.06 | 0.01 | -0.15 | 1.301 | 0.913 | 82.40 | 15.1 |
| 9.0 | 0.87 | 0.97 | 0.83 | -0.01 | -0.10 | -0.07 | 2.26 | 2.23 | 2.47 | -0.05 | -0.03 | -0.14 | 1.300 | 0.893 | 81.47 | 14.6 |
| 9.1 | 0.80 | 1.02 | 0.86 | 0.00 | -0.08 | -0.14 | 2.21 | 2.28 | 2.43 | -0.08 | 0.01 | -0.05 | 1.298 | 0.889 | 82.01 | 14.5 |
| 9.2 | 0.93 | 1.06 | 0.85 | 0.04 | -0.12 | -0.18 | 2.16 | 2.26 | 2.41 | -0.08 | -0.02 | -0.10 | 1.305 | 0.871 | 81.21 | 14.1 |
| 9.3 | 0.93 | 1.04 | 0.83 | 0.01 | -0.15 | -0.16 | 2.20 | 2.32 | 2.46 | 0.02 | -0.13 | -0.17 | 1.312 | 0.887 | 83.64 | 14.5 |
| 9.4 | 0.89 | 1.02 | 0.69 | -0.04 | -0.04 | -0.13 | 2.01 | 2.13 | 2.25 | -0.08 | -0.06 | -0.15 | 1.258 | 0.846 | 80.64 | 13.5 |
| 9.5 | 0.96 | 1.01 | 0.74 | -0.03 | -0.04 | -0.13 | 2.13 | 2.30 | 2.15 | -0.01 | -0.12 | -0.19 | 1.281 | 0.857 | 82.56 | 13.8 |
| 9.6 | 1.00 | 1.05 | 0.93 | -0.04 | 0.01 | -0.09 | 2.08 | 2.22 | 2.15 | -0.12 | -0.09 | -0.16 | 1.296 | 0.829 | 80.69 | 13.0 |
| 9.7 | 1.05 | 1.08 | 0.94 | 0.01 | 0.08 | -0.14 | 2.06 | 2.21 | 2.18 | -0.13 | -0.03 | -0.15 | 1.306 | 0.825 | 81.07 | 12.9 |
| 9.8 | 1.13 | 1.04 | 0.99 | 0.03 | 0.08 | -0.23 | 2.12 | 2.26 | 2.21 | -0.10 | 0.06 | -0.27 | 1.321 | 0.831 | 82.52 | 13.1 |
| 9.9 | 0.90 | 0.88 | 0.86 | 0.06 | 0.02 | -0.12 | 2.23 | 2.29 | 2.31 | -0.14 | 0.12 | -0.42 | 1.289 | 0.884 | 88.67 | 14.3 |
| 10.0 | 0.98 | 0.95 | 0.78 | 0.08 | -0.05 | 0.06 | 2.07 | 2.14 | 2.19 | -0.08 | 0.09 | -0.37 | 1.269 | 0.841 | 85.22 | 13.3 |
| 10.1 | 0.98 | 0.95 | 0.79 | 0.07 | -0.11 | 0.14 | 1.97 | 2.07 | 2.03 | -0.06 | 0.06 | -0.24 | 1.250 | 0.810 | 82.87 | 12.6 |
| 10.2 | 1.10 | 1.00 | 0.87 | 0.06 | -0.10 | 0.05 | 2.14 | 2.27 | 2.18 | -0.09 | 0.04 | -0.18 | 1.305 | 0.842 | 87.09 | 13.3 |
| 10.3 | 1.03 | 0.96 | 0.88 | 0.09 | -0.10 | 0.11 | 2.07 | 2.15 | 2.10 | -0.08 | 0.03 | -0.30 | 1.278 | 0.824 | 86.04 | 12.9 |
| 10.4 | 1.08 | 0.99 | 0.93 | 0.12 | -0.13 | 0.14 | 2.13 | 2.05 | 2.06 | -0.07 | 0.00 | -0.17 | 1.286 | 0.809 | 85.23 | 12.6 |
| 10.5 | 0.97 | 0.98 | 0.80 | 0.13 | -0.10 | 0.23 | 2.30 | 2.29 | 2.23 | -0.02 | -0.04 | -0.07 | 1.298 | 0.877 | 93.32 | 14.3 |
| 10.6 | 0.93 | 1.00 | 0.84 | 0.09 | -0.11 | 0.07 | 2.08 | 2.11 | 1.98 | 0.03 | -0.04 | -0.01 | 1.260 | 0.815 | 87.57 | 12.7 |
| 10.7 | 1.00 | 1.04 | 0.93 | 0.09 | -0.08 | 0.02 | 2.21 | 2.32 | 2.18 | -0.03 | -0.08 | -0.07 | 1.311 | 0.854 | 92.59 | 13.6 |
| 10.8 | 0.79 | 0.66 | 0.68 | 0.10 | -0.04 | 0.08 | 2.24 | 2.40 | 2.15 | 0.00 | -0.09 | -0.10 | 1.242 | 0.912 | 99.81 | 15.2 |
| 10.9 | 0.87 | 0.68 | 0.73 | 0.06 | -0.01 | 0.08 | 2.02 | 2.04 | 2.01 | 0.04 | -0.02 | -0.08 | 1.209 | 0.837 | 92.47 | 13.4 |
| 11.0 | 0.89 | 0.69 | 0.74 | 0.03 | -0.03 | 0.09 | 2.18 | 2.13 | 2.05 | 0.00 | -0.02 | -0.06 | 1.231 | 0.861 | 96.01 | 13.9 |
| 11.1 | 0.75 | 0.61 | 0.62 | 0.04 | -0.08 | 0.10 | 2.16 | 1.95 | 2.06 | -0.03 | 0.01 | -0.01 | 1.188 | 0.867 | 97.52 | 14.2 |
| 11.2 | 0.73 | 0.75 | 0.65 | 0.08 | -0.11 | 0.10 | 2.09 | 1.90 | 1.88 | -0.03 | -0.04 | -0.01 | 1.181 | 0.828 | 93.94 | 13.3 |
| 11.3 | 0.81 | 0.79 | 0.69 | 0.10 | -0.10 | 0.10 | 2.13 | 1.96 | 1.83 | 0.02 | -0.10 | 0.07 | 1.200 | 0.823 | 94.28 | 13.1 |
| 11.4 | 0.52 | 0.69 | 0.74 | 0.06 | -0.03 | 0.01 | 2.12 | 1.94 | 1.86 | 0.06 | -0.07 | 0.10 | 1.168 | 0.844 | 97.49 | 13.7 |
| 11.5 | 0.58 | 0.76 | 0.69 | 0.01 | -0.06 | -0.05 | 1.97 | 1.91 | 1.91 | 0.01 | -0.09 | 0.03 | 1.166 | 0.827 | 96.45 | 13.3 |
| 12.0 | 0.44 | 0.62 | 0.67 | 0.14 | 0.02 | -0.08 | 1.90 | 1.85 | 1.76 | -0.02 | -0.03 | -0.07 | 1.119 | 0.821 | 99.84 | 13.4 |
| 12.5 | 0.62 | 0.74 | 0.78 | 0.10 | -0.02 | -0.08 | 1.59 | 1.63 | 1.65 | 0.05 | -0.04 | -0.11 | 1.117 | 0.729 | 92.35 | 11.0 |
| 13.0 | 0.64 | 0.63 | 0.67 | 0.03 | -0.03 | 0.00 | 1.51 | 1.68 | 1.59 | 0.11 | -0.03 | -0.10 | 1.088 | 0.732 | 96.47 | 11.1 |
| 13.5 | 0.57 | 0.57 | 0.64 | -0.03 | 0.01 | 0.02 | 1.52 | 1.54 | 1.57 | 0.05 | -0.04 | -0.16 | 1.060 | 0.727 | 99.45 | 11.1 |
| 14.0 | 0.63 | 0.50 | 0.58 | -0.02 | 0.08 | 0.13 | 1.41 | 1.40 | 1.56 | 0.07 | -0.07 | -0.08 | 1.034 | 0.706 | 100.15 | 10.8 |
| 14.5 | 0.60 | 0.59 | 0.57 | -0.01 | 0.05 | 0.07 | 1.34 | 1.24 | 1.40 | 0.03 | -0.03 | -0.05 | 1.010 | 0.658 | 96.66 | 9.7 |
| 15.0 | 0.53 | 0.54 | 0.60 | -0.05 | 0.09 | 0.07 | 1.32 | 1.28 | 1.33 | 0.05 | -0.02 | 0.02 | 0.995 | 0.658 | 99.96 | 9.9 |
| 15.5 | 0.58 | 0.62 | 0.54 | -0.05 | 0.04 | 0.07 | 1.17 | 1.19 | 1.19 | 0.02 | 0.01 | 0.02 | 0.973 | 0.607 | 95.42 | 8.7 |
| 16.0 | 0.60 | 0.56 | 0.51 | -0.03 | 0.00 | 0.06 | 1.06 | 1.10 | 1.11 | 0.01 | -0.02 | 0.01 | 0.944 | 0.579 | 93.93 | 8.3 |
| 16.5 | 0.64 | 0.60 | 0.59 | -0.03 | 0.04 | 0.03 | 1.10 | 1.06 | 1.11 | -0.02 | -0.01 | 0.03 | 0.965 | 0.565 | 94.50 | 7.7 |
| 17.0 | 0.61 | 0.66 | 0.62 | -0.03 | 0.05 | -0.01 | 1.05 | 1.04 | 1.03 | 0.00 | -0.02 | -0.03 | 0.960 | 0.542 | 93.36 | 7.2 |
| 17.5 | 0.67 | 0.72 | 0.70 | 0.00 | 0.03 | 0.03 | 0.95 | 1.04 | 1.00 | 0.01 | 0.00 | -0.02 | 0.978 | 0.510 | 90.49 | 6.3 |
| 18.0 | 0.71 | 0.68 | 0.67 | -0.01 | 0.05 | 0.02 | 1.02 | 1.04 | 1.03 | 0.02 | 0.01 | -0.02 | 0.980 | 0.525 | 95.81 | 6.6 |
| 18.5 | 0.68 | 0.66 | 0.65 | -0.03 | 0.06 | 0.04 | 0.92 | 0.98 | 0.95 | 0.01 | 0.02 | -0.05 | 0.954 | 0.498 | 93.47 | 6.2 |
| 19.0 | 0.72 | 0.64 | 0.66 | -0.03 | 0.04 | 0.06 | 0.96 | 0.94 | 0.96 | 0.00 | 0.06 | -0.01 | 0.959 | 0.498 | 95.81 | 6.1 |
| 19.5 | 0.72 | 0.70 | 0.69 | -0.01 | 0.00 | 0.11 | 0.91 | 0.90 | 0.91 | -0.02 | 0.05 | 0.01 | 0.964 | 0.471 | 93.11 | 5.5 |
| 20.0 | 0.78 | 0.69 | 0.68 | -0.02 | 0.00 | 0.06 | 0.87 | 0.84 | 0.87 | -0.01 | 0.04 | 0.04 | 0.959 | 0.448 | 90.81 | 5.1 |
| 20.5 | 0.79 | 0.76 | 0.79 | -0.02 | 0.01 | 0.05 | 0.87 | 0.82 | 0.83 | -0.03 | 0.04 | 0.03 | 0.981 | 0.429 | 89.09 | 4.5 |
| 21.0 | 0.89 | 0.80 | 0.84 | -0.03 | 0.00 | 0.05 | 0.90 | 0.85 | 0.94 | -0.04 | 0.06 | 0.08 | 1.017 | 0.441 | 93.83 | 4.6 |
| 21.5 | 0.90 | 0.86 | 0.78 | -0.04 | 0.00 | 0.01 | 1.16 | 0.96 | 1.03 | -0.04 | 0.08 | 0.05 | 1.048 | 0.501 | 109.15 | 5.7 |
| 22.0 | 0.71 | 0.68 | 0.58 | -0.04 | -0.02 | -0.06 | 1.13 | 0.98 | 0.96 | -0.03 | 0.00 | 0.05 | 0.968 | 0.528 | 117.83 | 6.8 |
| 22.5 | 0.77 | 0.86 | 0.79 | -0.03 | 0.00 | -0.01 | 1.04 | 0.88 | 0.84 | -0.06 | 0.00 | 0.01 | 1.008 | 0.458 | 104.35 | 4.9 |
| 23.0 | 0.78 | 1.00 | 0.97 | 0.04 | 0.00 | 0.13 | 1.08 | 1.02 | 0.93 | -0.08 | 0.06 | 0.05 | 1.068 | 0.473 | 110.18 | 5.2 |
| 23.5 | 0.75 | 0.75 | 0.80 | 0.02 | -0.13 | -0.02 | 1.25 | 1.21 | 1.24 | -0.10 | 0.07 | 0.11 | 1.053 | 0.586 | 139.62 | 7.7 |
| 24.0 | 0.34 | 0.62 | 0.58 | 0.16 | -0.10 | -0.11 | 1.22 | 1.37 | 1.28 | 0.00 | -0.02 | 0.15 | 0.976 | 0.662 | 160.96 | 10.5 |
| 24.5 | 0.45 | 0.32 | 0.46 | 0.08 | -0.06 | -0.07 | 1.23 | 1.32 | 1.14 | -0.01 | -0.02 | 0.09 | 0.924 | 0.667 | 165.62 | 10.9 |
| 25.0 | 0.25 | 0.32 | 0.39 | 0.02 | -0.10 | -0.17 | 1.31 | 1.27 | 1.32 | 0.14 | -0.06 | 0.00 | 0.911 | 0.714 | 180.98 | 12.7 |

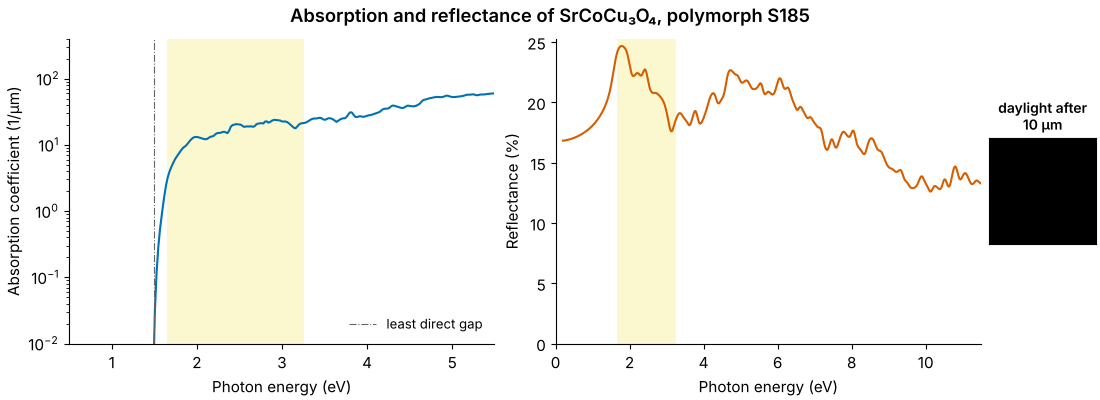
The absorption coefficient of the mean permittivity (left), and the reflectance face on as a mean over polarisations, smoothed by 0.05 eV (middle), moved up by 0.67 eV to HSE06's gap. Yellow marks the visible range. The square is the colour of daylight after 10 µm of the crystal, with no loss to reflection.

Daylight that has passed 10 µm of the crystal has the CIELAB coordinates L* 0, a* 0, b* 0, which is black. With no shift it has L* 0, a* 0, b* 0, which is black. Daylight and the eye are the CIE's standards, D65 and the observer of 1931.

These are the most prominent peaks of the mean ε₂ between bands below 11 eV, after smoothing by 0.1 eV. The shares are those of the transitions within 0.25 eV of each, by the shells on which they start and end.

| Energy (eV) | ε₂ | Largest shares |
| --- | --- | --- |
| 2.46 | 3.74 | Cu d → Co d 51%, O p → Co d 11% and Cu d → O p 10% |
| 4.80 | 4.63 | Cu d → O p 19%, Cu d → Cu d 19% and Cu d → Cu p 12% |

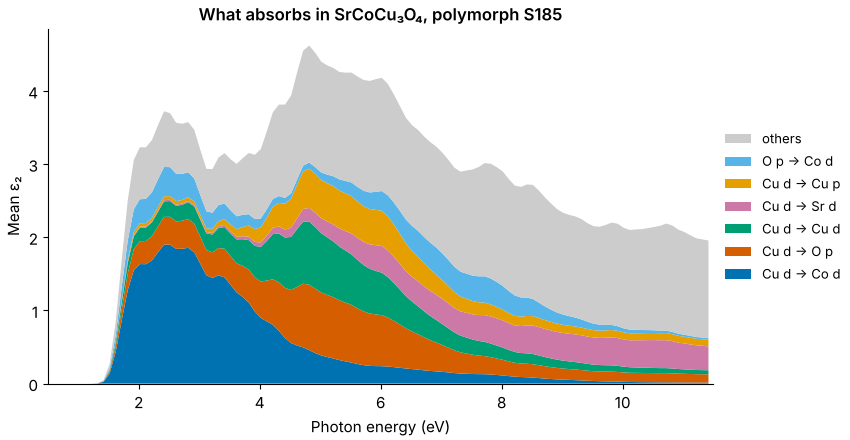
The mean ε₂, moved up by 0.67 eV to HSE06's gap, smoothed by 0.1 eV and split by the shells on which its transitions start and end. The shares are those at the coarser mesh's points, by the states' weights in the atoms' spheres.

#### Energy loss and films

A fast electron loses energy in proportion to −Im(1/ε), which peaks at a plasmon, where ε₁ passes through zero. A peak at which ε₁ stays far from zero comes from transitions between bands, and the main plasmon can lie above the range shown. Local fields, which are left out, move such peaks, and transitions above 30 eV count here only by their static part.

A free-standing film of thickness d passes the share |(1 − r²) e^(iδ) / (1 − r² e^(2iδ))|² of the light, with r = (√ε − 1)/(√ε + 1) and δ = 2π √ε d/λ. The table gives it in %, for the mean permittivity.

| Wavelength (nm) | 50 nm | 200 nm | 1000 nm |
| --- | --- | --- | --- |
| 193 | 2.7 | 0.0 | 0.0 |
| 248 | 5.8 | 0.0 | 0.0 |
| 355 | 21.7 | 0.6 | 0.0 |
| 405 | 23.1 | 0.9 | 0.0 |
| 486 | 23.6 | 1.6 | 0.0 |
| 589 | 27.7 | 5.7 | 0.0 |
| 656 | 26.7 | 7.5 | 0.0 |
| 1064 | 65.7 | 97.2 | 63.3 |
| 1550 | 81.1 | 53.5 | 82.1 |
| 2500 | 91.9 | 53.5 | 95.0 |

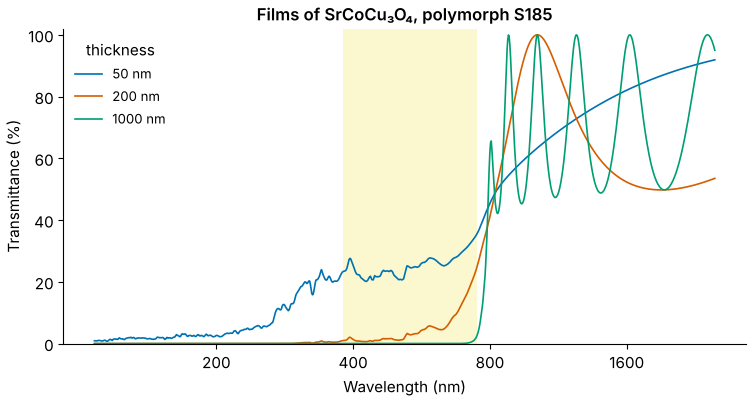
The transmittance of free-standing films of fine grains, with their interference fringes, moved up by 0.67 eV to HSE06's gap. Yellow marks the visible range.

#### Refractive index

Under the gap the principal indices are the roots of the tensor's eigenvalues, and the birefringence is the greatest less the least. The lattice's part, which lowers the index in the infrared, is left out.

| Wavelength (nm) | Least | Middle | Greatest | Mean | Birefringence |
| --- | --- | --- | --- | --- | --- |
| 1064 | 2.426 | 2.543 | 2.603 | 2.524 | 0.177 |
| 1550 | 2.359 | 2.461 | 2.507 | 2.442 | 0.148 |
| 2500 | 2.329 | 2.425 | 2.466 | 2.407 | 0.137 |
| 5000 | 2.317 | 2.410 | 2.450 | 2.392 | 0.133 |

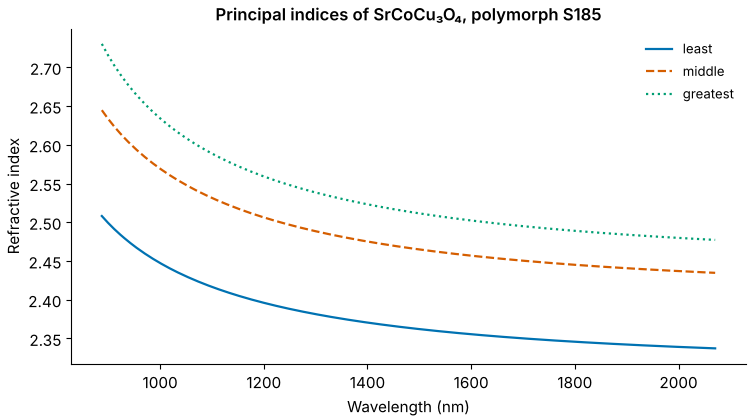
The three principal refractive indices where the crystal doesn't absorb by direct transitions, moved up by 0.67 eV to HSE06's gap. The lattice's part is left out.

Up to 1.12 eV the mean permittivity fits Sellmeier's form n² = 3.8959 + 1.8072 λ²/(λ² − 0.30615), with λ in µm, and misses by 3.5e-04 as a root mean square. From it come the group index, n − λ dn/dλ, and the dispersion of the group velocity, λ³/(2πc²) d²n/dλ². The lattice's part, which turns the dispersion negative in the infrared, is left out.

| Wavelength (nm) | Index | Group index | Dispersion (fs²/mm) |
| --- | --- | --- | --- |
| 1550 | 2.443 | 2.567 | 1201 |
| 2500 | 2.408 | 2.448 | 574 |

#### As a solar absorber

A film of thickness d with a mirror behind it absorbs the share 1 − exp(−2αd) of each energy in the standard spectrum AM1.5G (ASTM G173, 1000 W/m²), which gives its short-circuit current J. Its dark current is taken as the emission of a perfect absorber with its gap of 1.4684 eV, without spin–orbit coupling, at 300 K: J₀ = 2πq (kT)³ (x² + 2x + 2) exp(−x)/(h³c²) = 1.96e-19 mA/cm², with q the electron's charge and x the gap over kT. So a weak edge lowers the current, and isn't allowed to raise the open-circuit voltage, V = kT ln(J/J₀ + 1)/q. The efficiency is the greatest power on the diode's curve, J × V × the fill factor, over the sunlight's. All the sunlight above the gap would give 30.1 mA/cm² and 32.5%, which is Shockley and Queisser's limit. Defects, reflection and transport are left out.

| Thickness (nm) | J (mA/cm²) | Share of the light above the gap (%) | V (V) | Fill factor | Efficiency (%) |
| --- | --- | --- | --- | --- | --- |
| 50 | 17.37 | 58 | 1.187 | 0.897 | 18.5 |
| 100 | 22.00 | 73 | 1.193 | 0.897 | 23.5 |
| 200 | 24.59 | 82 | 1.196 | 0.897 | 26.4 |
| 500 | 26.26 | 87 | 1.198 | 0.897 | 28.2 |
| 1000 | 27.08 | 90 | 1.199 | 0.898 | 29.1 |
| 2000 | 27.72 | 92 | 1.199 | 0.898 | 29.8 |
| 5000 | 28.33 | 94 | 1.200 | 0.898 | 30.5 |

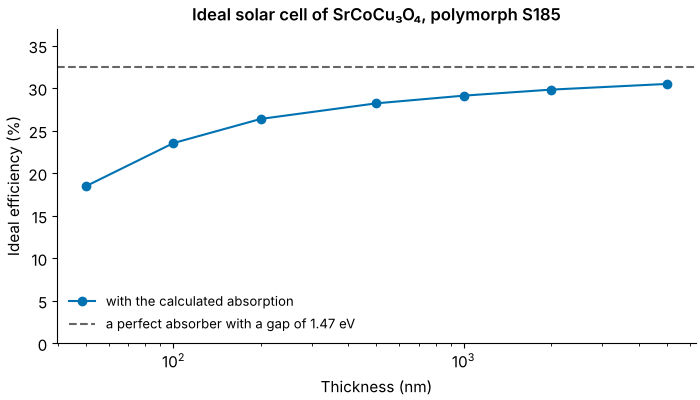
An ideal solar cell's efficiency against the film's thickness, with two passes of the light and a perfect absorber's dark current.

#### Error bars

Each value was found again from the coarser mesh's spectrum, and with the gap raised by its own error bar. Its error bar is the root of the sum of the two changes' squares. That covers the sampling of the Brillouin zone alone. The last column has each value with r²SCAN+rVV10+U's own gap. Neither covers excitons, local fields or the lattice's motion.

|  | Finer mesh | Coarser mesh | Gap raised by its error bar | ± | Shifted by 1.13 eV | With no shift |
| --- | --- | --- | --- | --- | --- | --- |
| Mean electronic permittivity after the shift | 5.703 | 5.695 | 5.587 | 0.116 | 5.259 | 6.672 |
| Least principal permittivity | 5.349 | 5.333 | 5.250 | 0.101 | 4.964 | 6.172 |
| Greatest principal permittivity | 5.974 | 5.941 | 5.846 | 0.132 | 5.483 | 7.066 |
| Mean index at 1064 nm | 2.5240 | 2.5187 | 2.4802 | 0.0441 | 2.3704 | – |
| Birefringence at 1064 nm without local fields | 0.1766 | 0.1701 | 0.1636 | 0.0145 | 0.1356 | – |
| Energy at which absorption first reaches 1 per µm (eV) | 1.593 | 1.639 | 1.698 | 0.114 | 2.039 | 0.951 |
| Absorption 0.5 eV above the least direct gap (1/µm) | 13.15 | 14.01 | 13.89 | 1.13 | 16.35 | 8.53 |
| Absorption 1 eV above the least direct gap (1/µm) | 20.29 | 22.40 | 21.14 | 2.27 | 24.31 | 14.46 |
| Ideal solar efficiency of a 500 nm film (%) | 28.22 | 26.19 | 26.95 | 2.39 | 20.94 | 24.05 |
| Ideal solar efficiency of a 2 µm film (%) | 29.83 | 26.94 | 28.43 | 3.21 | 22.20 | 24.74 |
| Solar limit of a perfect absorber with the same gap (%) | 32.49 | 32.49 | 30.99 | 1.50 | 24.47 | 25.95 |
| Reflectance at 589 nm (%) | 21.93 | 20.73 | 23.01 | 1.61 | 23.73 | 20.91 |

The error bar of HSE06's gaps is the 0.1071 eV between its two meshes, and covers the mesh alone.

#### Limits

The shift rests on HSE06. Another hybrid can give another gap, which the error bars don't cover.

Local fields differ between the axes, so they can change the birefringence by far more than its error bar here. A self-consistent response to a field includes them, and this spectrum doesn't.

Transitions within an open shell (d–d or f–f), which are weak but can set a crystal's colour, aren't described by independent electrons. Nor are the multiplets and the pull of a hole left in such a shell, so an edge that starts on one is rough.

```

mean index at 1064 nm: 2.552, not 2.524 (1% more)
local fields are still left out, and the other values, tables and pictures keep the first bands
wall time: 926 s on 16 CPU cores (Intel(R) Xeon(R) Processor)
```

Further known sources of error: the limited number of empty bands.

## Carrier masses of SrCoCu3O4 (S185)

The bands are VASP's, in r²SCAN, with a Hubbard U where the polymorph has one.

The values are those of state S185, which stands for the polymorph.

### The bands

The cell, in Å, is the one relaxed in r²SCAN+rVV10, with 18 atoms. Tensors below are in its Cartesian frame, directions in square brackets are the nearest short multiples of its vectors, within 8°, and k-points are fractions of its reciprocal vectors.

```
    6.1807    -0.0015     0.0129
    0.2043     6.4870    -0.0075
    0.0431     0.1070     6.4520
```

The density was found in r²SCAN+U without spin–orbit coupling, in VASP, with plane waves to 500 eV on a 4×4×4 mesh. rVV10, which serves the forces, is left out. U − J is 4 eV on Co d, as fixed by matching half of HSE06's gap in this compound. The moments were started parallel, as in the lowest of the calculated orders, and the cell ended with 8.0 μB. That state is kept at every temperature. That parts the two spins' edges by 143 meV for holes and 797 meV for electrons. Once heat disorders the moments both spins would count alike, which can double a band's effective density of states and add up to (k/e) ln 2 to the size of its Seebeck coefficient.

VASP printed these iterations, with the energy, its change and the residuals:

```
       N       E                     dE             d eps       ncg     rms          rms(c)
DAV:   1     0.247551571322E+04    0.24755E+04   -0.85525E+04 25208   0.251E+03
DAV:   2     0.185134746377E+03   -0.22904E+04   -0.21965E+04 24856   0.912E+02
DAV:   3    -0.237467632834E+03   -0.42260E+03   -0.39528E+03 29624   0.418E+02
DAV:   4    -0.285994112568E+03   -0.48526E+02   -0.46641E+02 29488   0.144E+02
DAV:   5    -0.291100309803E+03   -0.51062E+01   -0.49551E+01 29264   0.479E+01
DAV:   6    -0.291851614347E+03   -0.75130E+00   -0.73383E+00 29616   0.178E+01    0.512E+01
DAV:   7    -0.199466416554E+03    0.92385E+02   -0.14373E+02 26896   0.310E+02    0.299E+01
DAV:   8    -0.199200557375E+03    0.26586E+00   -0.26671E+01 28400   0.809E+01    0.251E+01
DAV:   9    -0.199009539321E+03    0.19102E+00   -0.44609E+00 28752   0.763E+01    0.191E+01
DAV:  10    -0.199447250721E+03   -0.43771E+00   -0.40698E+00 28464   0.337E+01    0.104E+01
DAV:  11    -0.199667272822E+03   -0.22002E+00   -0.11667E+00 29608   0.416E+01    0.523E+00
DAV:  12    -0.199791347387E+03   -0.12407E+00   -0.30188E-01 29360   0.142E+01    0.320E+00
DAV:  13    -0.199822854633E+03   -0.31507E-01   -0.17307E-01 28184   0.131E+01    0.175E+00
DAV:  14    -0.199829485508E+03   -0.66309E-02   -0.35161E-02 28952   0.603E+00    0.128E+00
DAV:  15    -0.199843899848E+03   -0.14414E-01   -0.20920E-02 29520   0.424E+00    0.710E-01
DAV:  16    -0.199844814244E+03   -0.91440E-03   -0.86971E-03 29280   0.359E+00    0.383E-01
DAV:  17    -0.199846099328E+03   -0.12851E-02   -0.29670E-03 28856   0.182E+00    0.241E-01
DAV:  18    -0.199847535153E+03   -0.14358E-02   -0.11190E-03 23728   0.122E+00    0.180E-01
DAV:  19    -0.199849135249E+03   -0.16001E-02   -0.63886E-04 20568   0.111E+00    0.143E-01
DAV:  20    -0.199850499920E+03   -0.13647E-02   -0.90768E-04 21000   0.106E+00    0.119E-01
DAV:  21    -0.199851511433E+03   -0.10115E-02   -0.62610E-04 16696   0.111E+00    0.856E-02
DAV:  22    -0.199852067769E+03   -0.55634E-03   -0.11334E-03 20728   0.767E-01    0.704E-02
DAV:  23    -0.199852406233E+03   -0.33846E-03   -0.27831E-04 12112   0.552E-01    0.590E-02
DAV:  24    -0.199852673924E+03   -0.26769E-03   -0.26054E-04 13576   0.631E-01    0.489E-02
DAV:  25    -0.199852888103E+03   -0.21418E-03   -0.22711E-04 14600   0.759E-01    0.388E-02
DAV:  26    -0.199853051492E+03   -0.16339E-03   -0.39333E-04 12016   0.454E-01    0.312E-02
DAV:  27    -0.199853176738E+03   -0.12525E-03   -0.45209E-04 13600   0.394E-01    0.267E-02
DAV:  28    -0.199853269803E+03   -0.93065E-04   -0.18764E-04 10928   0.417E-01    0.213E-02
DAV:  29    -0.199853338717E+03   -0.68914E-04   -0.28949E-04 12760   0.347E-01    0.189E-02
DAV:  30    -0.199853393237E+03   -0.54520E-04   -0.21409E-04 11792   0.288E-01    0.164E-02
DAV:  31    -0.199853430575E+03   -0.37338E-04   -0.15127E-04 11000   0.188E-01    0.150E-02
DAV:  32    -0.199853450958E+03   -0.20382E-04   -0.55064E-05  9704   0.189E-01    0.144E-02
DAV:  33    -0.199853479636E+03   -0.28678E-04   -0.10354E-04 11248   0.240E-01    0.123E-02
DAV:  34    -0.199853507220E+03   -0.27584E-04   -0.91598E-05 10120   0.227E-01    0.109E-02
DAV:  35    -0.199853524024E+03   -0.16804E-04   -0.45204E-05  9448   0.253E-01    0.101E-02
DAV:  36    -0.199853553047E+03   -0.29023E-04   -0.17185E-04 12136   0.166E-01    0.781E-03
DAV:  37    -0.199853565739E+03   -0.12692E-04   -0.42274E-05  9712   0.203E-01    0.710E-03
DAV:  38    -0.199853578783E+03   -0.13044E-04   -0.66183E-05 10624   0.171E-01    0.649E-03
DAV:  39    -0.199853597104E+03   -0.18321E-04   -0.13977E-04 11920   0.128E-01    0.588E-03
DAV:  40    -0.199853607314E+03   -0.10210E-04   -0.68771E-05 10872   0.979E-02    0.552E-03
DAV:  41    -0.199853610909E+03   -0.35954E-05   -0.25709E-05 10360   0.617E-02
   1 F= -.19985361E+03 E0= -.19985361E+03  d E =-.141355E-50  mag=     8.0000
```

Transport needs the bands' slopes within a few kT of each edge, which a uniform mesh smooths over where a valley is narrow. So the levels were found on an 8×6×6 mesh. No band bends sharply enough near an edge to need a finer spacing there. The mesh has 148 distinct k-points. 21 valence and 7 conduction levels come within 1.2 eV of the edges, and BoltzTraP2 fitted each by a Fourier series that reaches 91 Å in real space. The density, the levels and the fit took 1888 s on 16 CPUs (AMD EPYC).

These are the levels in eV that VASP returned at those k-points, beginning with the nearest to either edge. V1 is the highest valence level and C1 the lowest conduction level.

| k | V3 | V2 | V1 | C1 | C2 | C3 |
| --- | --- | --- | --- | --- | --- | --- |
| (0, 0.5, 0.5) | 3.2506 | 3.4527 | 3.5957 | 4.4145 | 4.4905 | 4.7931 |
| (0.375, 0.333, −0.333) | 3.3075 | 3.3557 | 3.4130 | 4.3755 | 4.6505 | 4.7492 |
| (0.5, 0.5, 0.5) | 3.3769 | 3.4036 | 3.4308 | 4.3812 | 4.5847 | 4.6632 |
| (0.375, 0.5, 0.5) | 3.3910 | 3.4015 | 3.4479 | 4.3899 | 4.5928 | 4.6605 |
| (0.25, 0.333, −0.333) | 3.2671 | 3.4064 | 3.4317 | 4.3933 | 4.6072 | 4.7552 |
| (0.5, 0.5, 0.333) | 3.3079 | 3.3992 | 3.4045 | 4.3937 | 4.6218 | 4.7009 |
| (0.375, 0.333, 0.5) | 3.3332 | 3.4061 | 3.4152 | 4.3957 | 4.6159 | 4.6844 |
| (0.375, 0.5, −0.333) | 3.3304 | 3.4058 | 3.4242 | 4.3972 | 4.6240 | 4.7073 |
| (0.5, 0.333, −0.333) | 3.2604 | 3.3354 | 3.3987 | 4.3979 | 4.6338 | 4.7547 |
| (0.125, 0.5, 0.5) | 3.2590 | 3.4469 | 3.5685 | 4.4161 | 4.5096 | 4.7626 |
| (0.25, 0.333, 0.5) | 3.2903 | 3.4215 | 3.4811 | 4.4064 | 4.5704 | 4.7196 |
| (0.25, 0.5, 0.5) | 3.3338 | 3.4306 | 3.5070 | 4.4068 | 4.5624 | 4.6988 |
| (0, 0.333, 0.5) | 3.2147 | 3.4288 | 3.5470 | 4.4071 | 4.5214 | 4.7840 |
| (0, 0.333, −0.333) | 3.1978 | 3.3838 | 3.4789 | 4.4098 | 4.5350 | 4.7812 |
| (0.25, 0.5, −0.333) | 3.3042 | 3.4365 | 3.4517 | 4.4149 | 4.5866 | 4.7389 |
| (0, 0.167, 0.5) | 3.1643 | 3.3786 | 3.4769 | 4.4158 | 4.5941 | 4.7440 |
| (0.375, 0.5, 0.333) | 3.2999 | 3.3788 | 3.4033 | 4.4158 | 4.6116 | 4.6960 |
| (0.375, 0.167, −0.333) | 3.1764 | 3.2905 | 3.3778 | 4.4161 | 4.6695 | 4.7999 |
| (0.125, 0.333, −0.333) | 3.2236 | 3.3875 | 3.4844 | 4.4169 | 4.5323 | 4.7824 |
| (0.125, 0.333, 0.5) | 3.2277 | 3.4275 | 3.5359 | 4.4170 | 4.5122 | 4.7708 |
| (0.375, 0.333, −0.167) | 3.1840 | 3.2971 | 3.3680 | 4.4178 | 4.6700 | 4.8267 |
| (0.5, 0.333, 0.5) | 3.3217 | 3.3805 | 3.3855 | 4.4181 | 4.5992 | 4.6812 |
| (0.5, 0.333, −0.167) | 3.1752 | 3.2874 | 3.3693 | 4.4209 | 4.6658 | 4.8339 |
| (0.125, 0.5, −0.333) | 3.2437 | 3.4344 | 3.5085 | 4.4246 | 4.5380 | 4.7699 |
| (0.5, 0.5, 0.167) | 3.2290 | 3.3432 | 3.3862 | 4.4261 | 4.6498 | 4.7958 |
| (0, 0.167, −0.333) | 3.1664 | 3.3334 | 3.4015 | 4.4278 | 4.6060 | 4.7538 |
| (0, 0.5, 0.333) | 3.2227 | 3.4257 | 3.5257 | 4.4293 | 4.5209 | 4.7763 |
| (0.5, 0.167, −0.333) | 3.1420 | 3.2751 | 3.3721 | 4.4307 | 4.6545 | 4.8203 |
| (0, 0.333, 0.333) | 3.1988 | 3.4147 | 3.4680 | 4.4326 | 4.5803 | 4.7700 |
| (0.125, −0.333, 0.5) | 3.2500 | 3.4186 | 3.5039 | 4.4373 | 4.5472 | 4.7385 |
| (0.375, 0.5, −0.167) | 3.2262 | 3.3379 | 3.3945 | 4.4377 | 4.6411 | 4.8006 |
| (0.375, 0.167, 0.5) | 3.1830 | 3.3409 | 3.3949 | 4.4419 | 4.6510 | 4.7305 |
| (0, 0, 0.5) | 3.1497 | 3.3534 | 3.4546 | 4.4420 | 4.6450 | 4.6946 |
| (0.125, 0.167, 0.5) | 3.1829 | 3.3881 | 3.4585 | 4.4428 | 4.5696 | 4.7546 |
| (0.5, 0.5, 0) | 3.2418 | 3.3086 | 3.3596 | 4.4436 | 4.6556 | 4.8435 |
| (0.375, 0.333, 0.333) | 3.2844 | 3.3485 | 3.3641 | 4.4441 | 4.6245 | 4.7018 |
| (0.25, 0.5, 0.333) | 3.2845 | 3.3896 | 3.4278 | 4.4449 | 4.5792 | 4.7105 |
| (0, 0.333, −0.167) | 3.1635 | 3.3351 | 3.3556 | 4.4452 | 4.5950 | 4.7430 |
| (0.375, 0.5, 0.167) | 3.2429 | 3.3446 | 3.3719 | 4.4453 | 4.6365 | 4.7899 |
| (0.25, 0.167, −0.333) | 3.1751 | 3.3538 | 3.3637 | 4.4467 | 4.6390 | 4.7620 |
| (0.5, 0.333, 0.333) | 3.2967 | 3.3388 | 3.3444 | 4.4474 | 4.6302 | 4.6877 |
| (0.5, 0.167, −0.167) | 3.1040 | 3.2251 | 3.3234 | 4.4477 | 4.6851 | 4.8823 |
| (0, 0.167, 0.333) | 3.1610 | 3.3596 | 3.3917 | 4.4483 | 4.6462 | 4.7486 |
| (0.125, −0.333, −0.333) | 3.2230 | 3.4135 | 3.4410 | 4.4498 | 4.5913 | 4.7462 |
| (0.125, 0.5, 0.333) | 3.2469 | 3.4111 | 3.4861 | 4.4499 | 4.5324 | 4.7537 |
| (0.125, −0.333, 0.333) | 3.2374 | 3.3775 | 3.4072 | 4.4519 | 4.5628 | 4.7353 |
| (0.375, 0.167, −0.167) | 3.1298 | 3.2056 | 3.3213 | 4.4523 | 4.6908 | 4.8611 |
| (0.125, 0.333, 0.333) | 3.2169 | 3.4015 | 3.4466 | 4.4526 | 4.5666 | 4.7718 |
| (0.25, 0.333, −0.167) | 3.2245 | 3.3226 | 3.3405 | 4.4554 | 4.6355 | 4.8076 |
| (0.25, 0.167, 0.5) | 3.1866 | 3.3961 | 3.3975 | 4.4561 | 4.6125 | 4.7276 |
| (0, 0.5, 0.167) | 3.1742 | 3.3786 | 3.4150 | 4.4563 | 4.5840 | 4.7015 |
| (0.5, 0.333, 0) | 3.2202 | 3.2631 | 3.3171 | 4.4563 | 4.6679 | 4.8468 |
| (0.5, 0.167, 0.5) | 3.1960 | 3.3249 | 3.3852 | 4.4566 | 4.6345 | 4.7413 |
| (0.375, −0.333, 0.333) | 3.2522 | 3.3212 | 3.3740 | 4.4574 | 4.6150 | 4.7164 |
| (0.125, −0.167, 0.5) | 3.2156 | 3.3712 | 3.4372 | 4.4597 | 4.6245 | 4.6883 |
| (0.375, 0.5, 0) | 3.2442 | 3.3095 | 3.3566 | 4.4602 | 4.6429 | 4.8446 |
| (0.5, 0, 0.333) | 3.1327 | 3.2372 | 3.3485 | 4.4602 | 4.6662 | 4.8239 |
| (0.25, 0.333, 0.333) | 3.2522 | 3.3773 | 3.4003 | 4.4616 | 4.5867 | 4.7351 |
| (0.125, 0.167, 0.333) | 3.1700 | 3.3604 | 3.3625 | 4.4619 | 4.6330 | 4.7708 |
| (0.25, 0.5, −0.167) | 3.2312 | 3.3517 | 3.3914 | 4.4633 | 4.6138 | 4.7910 |
| (0, 0, 0.333) | 3.1515 | 3.3213 | 3.3724 | 4.4647 | 4.6823 | 4.6999 |
| (0.5, 0, 0.5) | 3.1541 | 3.2874 | 3.3870 | 4.4654 | 4.6493 | 4.7842 |
| (0.5, 0.333, 0.167) | 3.2464 | 3.2890 | 3.3190 | 4.4658 | 4.6539 | 4.7834 |
| (0.375, 0.333, 0) | 3.2303 | 3.2842 | 3.3097 | 4.4662 | 4.6649 | 4.8428 |
| (0.375, −0.333, 0.5) | 3.3140 | 3.3652 | 3.3955 | 4.4662 | 4.5926 | 4.6522 |
| (0.375, −0.333, 0.167) | 3.1989 | 3.2593 | 3.3555 | 4.4667 | 4.6415 | 4.8075 |
| (0.125, 0.167, −0.333) | 3.2011 | 3.3372 | 3.4060 | 4.4670 | 4.5730 | 4.7675 |
| (0.125, 0.5, −0.167) | 3.2141 | 3.3826 | 3.3965 | 4.4675 | 4.5901 | 4.7289 |
| (0.125, −0.167, 0.333) | 3.1989 | 3.3334 | 3.3366 | 4.4675 | 4.6366 | 4.7092 |
| (0, 0.167, −0.167) | 3.1382 | 3.2707 | 3.2976 | 4.4676 | 4.6549 | 4.7670 |
| (0.375, 0.333, 0.167) | 3.2527 | 3.3121 | 3.3136 | 4.4722 | 4.6509 | 4.7853 |
| (0.125, 0.5, 0.167) | 3.1999 | 3.3733 | 3.3789 | 4.4725 | 4.5913 | 4.7356 |
| (0.25, 0.5, 0.167) | 3.2400 | 3.3490 | 3.3662 | 4.4725 | 4.6135 | 4.7764 |
| (0.125, −0.333, 0.167) | 3.1862 | 3.2709 | 3.3460 | 4.4741 | 4.6035 | 4.7408 |
| (0.5, 0.167, 0.333) | 3.2056 | 3.2655 | 3.3323 | 4.4756 | 4.6589 | 4.7444 |
| (0.375, 0, −0.333) | 3.1459 | 3.2572 | 3.3507 | 4.4757 | 4.6678 | 4.7856 |
| (0.375, 0.167, 0.333) | 3.1975 | 3.2720 | 3.3386 | 4.4757 | 4.6633 | 4.7470 |
| (0.375, −0.333, −0.333) | 3.2779 | 3.3510 | 3.3670 | 4.4763 | 4.6149 | 4.6862 |
| (0.5, 0, 0.167) | 3.0922 | 3.1930 | 3.2827 | 4.4778 | 4.6926 | 4.8787 |
| (0, 0.333, 0.167) | 3.1527 | 3.3453 | 3.3667 | 4.4798 | 4.6302 | 4.7149 |
| (0.25, −0.333, 0.5) | 3.2927 | 3.3931 | 3.4405 | 4.4803 | 4.5737 | 4.6682 |
| (0.125, 0, 0.5) | 3.1805 | 3.3626 | 3.4234 | 4.4804 | 4.6230 | 4.7031 |
| (0.125, 0.333, −0.167) | 3.2404 | 3.3105 | 3.3638 | 4.4806 | 4.5834 | 4.7718 |
| (0.5, 0.167, 0) | 3.1372 | 3.2084 | 3.2682 | 4.4819 | 4.6913 | 4.8768 |
| (0.25, −0.333, −0.333) | 3.2540 | 3.3912 | 3.3970 | 4.4827 | 4.5976 | 4.7099 |
| (0.375, 0, 0.5) | 3.1621 | 3.3060 | 3.3854 | 4.4841 | 4.6512 | 4.7471 |
| (0.125, 0, 0.333) | 3.1613 | 3.3245 | 3.3306 | 4.4855 | 4.6561 | 4.7319 |
| (0.375, −0.333, 0) | 3.2267 | 3.2331 | 3.3150 | 4.4875 | 4.6462 | 4.8384 |
| (0.25, 0.167, 0.333) | 3.1901 | 3.3087 | 3.3503 | 4.4878 | 4.6400 | 4.7535 |
| (0.5, 0.167, 0.167) | 3.1828 | 3.2086 | 3.2606 | 4.4887 | 4.6802 | 4.8172 |
| (0.375, 0, 0.333) | 3.1439 | 3.2418 | 3.3423 | 4.4888 | 4.6606 | 4.7964 |
| (0.25, 0.5, 0) | 3.2362 | 3.3195 | 3.3539 | 4.4898 | 4.6203 | 4.8212 |
| (0.375, −0.167, 0.333) | 3.1777 | 3.2700 | 3.3559 | 4.4914 | 4.6350 | 4.7668 |
| (0.125, −0.333, −0.167) | 3.1904 | 3.3111 | 3.3687 | 4.4918 | 4.6232 | 4.7289 |
| (0.375, −0.333, −0.167) | 3.2416 | 3.2663 | 3.3332 | 4.4931 | 4.6328 | 4.7831 |
| (0.125, 0.333, 0.167) | 3.1884 | 3.3367 | 3.3498 | 4.4932 | 4.6291 | 4.7798 |
| (0.125, −0.167, −0.333) | 3.2053 | 3.3498 | 3.3689 | 4.4939 | 4.6456 | 4.7049 |
| (0.5, 0, 0) | 3.0755 | 3.1935 | 3.2550 | 4.4954 | 4.7025 | 4.8996 |
| (0.375, −0.167, 0.167) | 3.1288 | 3.2080 | 3.3152 | 4.4971 | 4.6645 | 4.8398 |
| (0.25, 0.333, 0.167) | 3.2354 | 3.3251 | 3.3251 | 4.4977 | 4.6287 | 4.8004 |
| (0, 0.5, 0) | 3.1580 | 3.3610 | 3.3746 | 4.4981 | 4.5852 | 4.6517 |
| (0.125, −0.167, 0.167) | 3.1390 | 3.1802 | 3.3100 | 4.4992 | 4.6434 | 4.7641 |
| (0.375, 0.167, 0) | 3.1448 | 3.2074 | 3.2681 | 4.4996 | 4.6913 | 4.8633 |
| (0.375, 0.167, 0.167) | 3.1830 | 3.2236 | 3.2636 | 4.5002 | 4.6819 | 4.8160 |
| (0.25, −0.333, 0.333) | 3.2758 | 3.3327 | 3.3619 | 4.5005 | 4.5870 | 4.6890 |
| (0.125, 0.5, 0) | 3.1946 | 3.3502 | 3.3579 | 4.5020 | 4.6035 | 4.6976 |
| (0.375, 0, −0.167) | 3.1097 | 3.1644 | 3.2871 | 4.5023 | 4.6897 | 4.8445 |
| (0, 0, 0.167) | 3.1155 | 3.2402 | 3.2951 | 4.5037 | 4.6893 | 4.7688 |
| (0, 0.333, 0) | 3.1338 | 3.3022 | 3.3359 | 4.5045 | 4.6113 | 4.6991 |
| (0, 0.167, 0.167) | 3.1253 | 3.2523 | 3.3199 | 4.5059 | 4.6652 | 4.7702 |
| (0.25, 0.167, −0.167) | 3.1689 | 3.2293 | 3.2988 | 4.5065 | 4.6624 | 4.8125 |
| (0.375, 0, 0.167) | 3.1027 | 3.1946 | 3.2794 | 4.5076 | 4.6853 | 4.8544 |
| (0.25, −0.333, 0.167) | 3.2156 | 3.2279 | 3.3449 | 4.5094 | 4.6089 | 4.7643 |
| (0.375, −0.167, 0.5) | 3.2219 | 3.3390 | 3.3743 | 4.5103 | 4.6220 | 4.6889 |
| (0.25, 0.333, 0) | 3.2433 | 3.2941 | 3.2944 | 4.5105 | 4.6359 | 4.8440 |
| (0.25, −0.333, −0.167) | 3.2263 | 3.2715 | 3.3545 | 4.5108 | 4.6191 | 4.7687 |
| (0.125, −0.333, 0) | 3.1742 | 3.2421 | 3.3394 | 4.5121 | 4.6082 | 4.7314 |
| (0.375, −0.167, −0.333) | 3.2214 | 3.2858 | 3.3323 | 4.5163 | 4.6403 | 4.7109 |
| (0, 0.167, 0) | 3.0900 | 3.2138 | 3.3056 | 4.5165 | 4.6614 | 4.7849 |
| (0.375, −0.167, 0) | 3.1517 | 3.1816 | 3.2683 | 4.5170 | 4.6751 | 4.8498 |
| (0.125, 0.167, 0.167) | 3.1521 | 3.2348 | 3.3062 | 4.5178 | 4.6658 | 4.8188 |
| (0.25, 0, 0.5) | 3.1777 | 3.3595 | 3.3780 | 4.5178 | 4.6221 | 4.7072 |
| (0.25, −0.333, 0) | 3.2145 | 3.2161 | 3.3254 | 4.5188 | 4.6233 | 4.8007 |
| (0.125, 0, −0.333) | 3.1876 | 3.3234 | 3.3612 | 4.5214 | 4.6293 | 4.7175 |
| (0.25, 0, 0.333) | 3.1612 | 3.2688 | 3.3376 | 4.5220 | 4.6393 | 4.7551 |
| (0, 0, 0) | 3.0683 | 3.1969 | 3.3004 | 4.5238 | 4.6846 | 4.8180 |
| (0.375, 0, 0) | 3.0828 | 3.1755 | 3.2603 | 4.5240 | 4.6975 | 4.8712 |
| (0.375, −0.167, −0.167) | 3.1877 | 3.2011 | 3.2618 | 4.5241 | 4.6614 | 4.7919 |
| (0.125, 0, 0.167) | 3.1159 | 3.1844 | 3.2936 | 4.5288 | 4.6611 | 4.7952 |
| (0.25, 0, −0.333) | 3.1744 | 3.3093 | 3.3413 | 4.5288 | 4.6363 | 4.7352 |
| (0.25, 0.167, 0.167) | 3.1830 | 3.2256 | 3.2783 | 4.5299 | 4.6643 | 4.8160 |
| (0.125, 0.333, 0) | 3.1949 | 3.3077 | 3.3139 | 4.5302 | 4.6219 | 4.7517 |
| (0.125, 0.167, −0.167) | 3.1962 | 3.2752 | 3.2800 | 4.5318 | 4.6173 | 4.7863 |
| (0.25, −0.167, 0.5) | 3.2362 | 3.3692 | 3.3799 | 4.5384 | 4.6132 | 4.6482 |
| (0.125, −0.167, −0.167) | 3.1647 | 3.2165 | 3.3107 | 4.5409 | 4.6514 | 4.7488 |
| (0.125, −0.167, 0) | 3.1223 | 3.1341 | 3.3030 | 4.5417 | 4.6398 | 4.7908 |
| (0.25, −0.167, 0.333) | 3.2099 | 3.2776 | 3.3412 | 4.5455 | 4.6027 | 4.7101 |
| (0.25, 0, 0.167) | 3.1199 | 3.1768 | 3.2840 | 4.5575 | 4.6523 | 4.8153 |
| (0.25, 0.167, 0) | 3.1628 | 3.1910 | 3.2682 | 4.5576 | 4.6631 | 4.8402 |
| (0.25, −0.167, −0.333) | 3.2273 | 3.3251 | 3.3394 | 4.5601 | 4.6041 | 4.6921 |
| (0.125, 0, −0.167) | 3.1468 | 3.2286 | 3.2869 | 4.5630 | 4.6630 | 4.7631 |
| (0.25, −0.167, 0.167) | 3.1526 | 3.1679 | 3.3101 | 4.5643 | 4.6103 | 4.7862 |
| (0.125, 0.167, 0) | 3.1402 | 3.2077 | 3.2871 | 4.5652 | 4.6497 | 4.8156 |
| (0.25, 0, −0.167) | 3.1408 | 3.1690 | 3.2862 | 4.5678 | 4.6620 | 4.7892 |
| (0.125, 0, 0) | 3.0854 | 3.1546 | 3.2917 | 4.5685 | 4.6614 | 4.8194 |
| (0.25, −0.167, 0) | 3.1374 | 3.1529 | 3.2833 | 4.5688 | 4.6385 | 4.8108 |
| (0.25, −0.167, −0.167) | 3.1819 | 3.1983 | 3.2844 | 4.5714 | 4.6338 | 4.7598 |
| (0.25, 0, 0) | 3.0943 | 3.1345 | 3.2742 | 4.5862 | 4.6640 | 4.8282 |

BoltzTraP2 returned 3.5955 eV for the valence band's top and 4.3711 eV for the conduction band's bottom. Their difference is a gap of 0.776 eV, against 0.251 eV in the run that relaxed the cell, which had rVV10 and other settings, and no Hubbard term. The gap is left as it is, with no hybrid's correction.

A series can swing between its points, so 40 further k-points beside the edges were calculated and kept out of the fit:

| k | V1 calculated | V1 fitted | C1 calculated | C1 fitted |
| --- | --- | --- | --- | --- |
| (0.005, 0.345, 0.495) | 3.5530 | 3.5529 | 4.4083 | 4.4080 |
| (−0.014, 0.342, −0.474) | 3.5474 | 3.5472 | 4.4070 | 4.4071 |
| (0.035, 0.301, −0.484) | 3.5353 | 3.5352 | 4.4043 | 4.4064 |
| (−0.028, 0.274, −0.432) | 3.4986 | 3.4990 | 4.4064 | 4.4066 |
| (0.005, −0.488, 0.329) | 3.5219 | 3.5217 | 4.4290 | 4.4294 |
| (−0.014, −0.491, 0.359) | 3.5449 | 3.5448 | 4.4242 | 4.4240 |
| (0.035, 0.468, 0.349) | 3.5286 | 3.5292 | 4.4355 | 4.4337 |
| (−0.028, 0.441, 0.401) | 3.5574 | 3.5582 | 4.4239 | 4.4204 |
| (0.005, −0.488, 0.495) | 3.5953 | 3.5952 | 4.4145 | 4.4145 |
| (−0.014, −0.491, −0.474) | 3.5929 | 3.5929 | 4.4160 | 4.4155 |
| (0.035, 0.468, −0.484) | 3.5925 | 3.5922 | 4.4131 | 4.4135 |
| (−0.028, 0.441, −0.432) | 3.5717 | 3.5709 | 4.4172 | 4.4170 |
| (0.13, 0.345, 0.495) | 3.5386 | 3.5386 | 4.4175 | 4.4172 |
| (0.111, 0.342, −0.474) | 3.5456 | 3.5453 | 4.4104 | 4.4123 |
| (0.16, 0.301, −0.484) | 3.5105 | 3.5111 | 4.4186 | 4.4180 |
| (0.097, 0.274, −0.432) | 3.5112 | 3.5112 | 4.4122 | 4.4141 |
| (0.13, −0.488, 0.495) | 3.5640 | 3.5638 | 4.4182 | 4.4178 |
| (0.111, −0.491, −0.474) | 3.5726 | 3.5727 | 4.4148 | 4.4146 |
| (0.16, 0.468, −0.484) | 3.5570 | 3.5571 | 4.4081 | 4.4101 |
| (0.097, 0.441, −0.432) | 3.5707 | 3.5701 | 4.4070 | 4.4100 |
| (0.255, 0.345, −0.338) | 3.4362 | 3.4359 | 4.3899 | 4.3901 |
| (0.236, 0.342, −0.307) | 3.4245 | 3.4253 | 4.4025 | 4.4024 |
| (0.285, 0.301, −0.317) | 3.3978 | 3.3973 | 4.3933 | 4.3922 |
| (0.222, 0.274, −0.265) | 3.3705 | 3.3700 | 4.4350 | 4.4342 |
| (0.38, 0.345, −0.338) | 3.4155 | 3.4158 | 4.3741 | 4.3742 |
| (0.361, 0.342, −0.307) | 3.4108 | 3.4111 | 4.3791 | 4.3783 |
| (0.41, 0.301, −0.317) | 3.4027 | 3.4024 | 4.3827 | 4.3827 |
| (0.347, 0.274, −0.265) | 3.3823 | 3.3814 | 4.3989 | 4.3972 |
| (0.38, −0.488, 0.495) | 3.4444 | 3.4447 | 4.3928 | 4.3927 |
| (0.361, −0.491, −0.474) | 3.4518 | 3.4513 | 4.3920 | 4.3924 |
| (0.41, 0.468, −0.484) | 3.4359 | 3.4387 | 4.3798 | 4.3801 |
| (0.347, 0.441, −0.432) | 3.4509 | 3.4495 | 4.3754 | 4.3768 |
| (−0.495, −0.488, 0.329) | 3.4025 | 3.4032 | 4.3920 | 4.3919 |
| (0.486, −0.491, 0.359) | 3.4113 | 3.4113 | 4.3901 | 4.3901 |
| (−0.465, 0.468, 0.349) | 3.4060 | 3.4060 | 4.3984 | 4.3989 |
| (0.472, 0.441, 0.401) | 3.4140 | 3.4164 | 4.3969 | 4.3970 |
| (−0.495, −0.488, 0.495) | 3.4303 | 3.4305 | 4.3812 | 4.3812 |
| (0.486, −0.491, −0.474) | 3.4298 | 3.4302 | 4.3820 | 4.3821 |
| (−0.465, 0.468, −0.484) | 3.4276 | 3.4284 | 4.3862 | 4.3863 |
| (0.472, 0.441, −0.432) | 3.4140 | 3.4179 | 4.3788 | 4.3793 |

Over all the bands, weighted by how near each level is to its edge, the root mean square miss is 1.1 meV. The series overshoots the calculated edges by 4 meV at most.

### Valleys and band edges

A valley is a minimum of a band's distance from the gap. Minima with a barrier of under 15 meV between them count as one valley, which is placed at a point of symmetry if it holds one, and its depth is that of its lowest point. These lie within 0.3 eV of their edge. Copies are those that symmetry makes, less any that are joined in that way, and more copies or bands hold more carriers at the same energy. Each band here holds one electron to a cell, since the two spins are counted apart.

| Carriers | k | Depth (eV) | Copies | Bands |
| --- | --- | --- | --- | --- |
| holes | (0, 0.5, 0.5) | 0.000 | 1 | 1 |
| holes | (0, 0.5, 0.5) | 0.143 | 1 | 1 |
| holes | (0.5, 0.5, 0.5) | 0.192 | 1 | 1 |
| holes | (0.5, 0.5, 0.5) | 0.266 | 1 | 1 |
| electrons | (0.5, 0.5, 0.5) | 0.000 | 1 | 1 |
| electrons | (0, 0.5, 0.5) | 0.119 | 1 | 1 |
| electrons | (0.267, −0.217, 0.5) | 0.274 | 2 | 1 |
| electrons | (0, 0.5, 0) | 0.281 | 1 | 1 |

The highest valence band is 0.46 eV wide among the calculated points, and the lowest conduction band 0.21 eV.

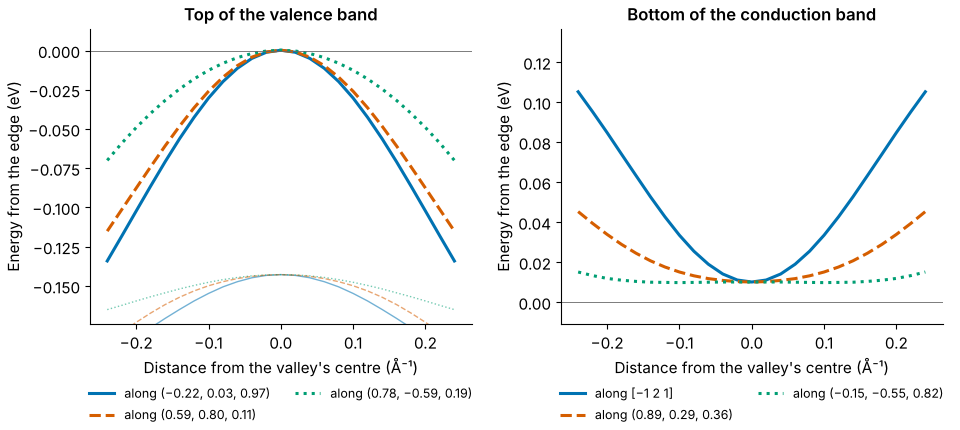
The interpolated bands of SrCoCu3O4 (S185) near each edge, in r²SCAN+U, along the three principal axes of that side's conductivity. Thick lines are the band at the edge, and thin ones any of the next three that come into view. The two panels have their own scales.

The band at the holes' edge, in eV from that edge, through k = (0, 0.5, 0.5):

| Distance (Å⁻¹) | Along (−0.22, 0.03, 0.97) | Along (0.59, 0.80, 0.11) | Along (0.78, −0.59, 0.19) |
| --- | --- | --- | --- |
| −0.24 | −0.1341 | −0.1151 | −0.0700 |
| −0.22 | −0.1183 | −0.1014 | −0.0591 |
| −0.20 | −0.1023 | −0.0877 | −0.0491 |
| −0.18 | −0.0864 | −0.0741 | −0.0400 |
| −0.16 | −0.0709 | −0.0608 | −0.0318 |
| −0.14 | −0.0562 | −0.0482 | −0.0245 |
| −0.12 | −0.0426 | −0.0365 | −0.0181 |
| −0.10 | −0.0303 | −0.0260 | −0.0126 |
| −0.08 | −0.0198 | −0.0170 | −0.0081 |
| −0.06 | −0.0113 | −0.0096 | −0.0045 |
| −0.04 | −0.0050 | −0.0042 | −0.0019 |
| −0.02 | −0.0011 | −0.0009 | −0.0003 |
| 0.00 | 0.0002 | 0.0002 | 0.0002 |
| 0.02 | −0.0011 | −0.0009 | −0.0003 |
| 0.04 | −0.0050 | −0.0042 | −0.0019 |
| 0.06 | −0.0113 | −0.0096 | −0.0045 |
| 0.08 | −0.0198 | −0.0170 | −0.0081 |
| 0.10 | −0.0303 | −0.0260 | −0.0126 |
| 0.12 | −0.0426 | −0.0365 | −0.0181 |
| 0.14 | −0.0562 | −0.0482 | −0.0245 |
| 0.16 | −0.0709 | −0.0608 | −0.0318 |
| 0.18 | −0.0864 | −0.0741 | −0.0400 |
| 0.20 | −0.1023 | −0.0877 | −0.0491 |
| 0.22 | −0.1183 | −0.1014 | −0.0591 |
| 0.24 | −0.1341 | −0.1151 | −0.0700 |

Its rise is its mean move away from the gap at ±0.04 Å⁻¹, and a parabola has m/mₑ = 3.81 eV Å² × k² over that rise. These masses are the fitted series' at this one point, and the next section's average over all the warm carriers.

| Along | Rise (meV) | Mass (mₑ) |
| --- | --- | --- |
| (−0.22, 0.03, 0.97) | 5.20 | 1.2 |
| (0.59, 0.80, 0.11) | 4.40 | 1.4 |
| (0.78, −0.59, 0.19) | 2.10 | 2.9 |

The band at the electrons' edge, in eV from that edge, through k = (0.5, 0.5, 0.5):

| Distance (Å⁻¹) | Along [−1 2 1] | Along (0.89, 0.29, 0.36) | Along (−0.15, −0.55, 0.82) |
| --- | --- | --- | --- |
| −0.24 | 0.1052 | 0.0453 | 0.0151 |
| −0.22 | 0.0952 | 0.0394 | 0.0133 |
| −0.20 | 0.0848 | 0.0339 | 0.0119 |
| −0.18 | 0.0740 | 0.0289 | 0.0110 |
| −0.16 | 0.0633 | 0.0245 | 0.0104 |
| −0.14 | 0.0527 | 0.0207 | 0.0100 |
| −0.12 | 0.0427 | 0.0176 | 0.0099 |
| −0.10 | 0.0335 | 0.0151 | 0.0098 |
| −0.08 | 0.0255 | 0.0132 | 0.0099 |
| −0.06 | 0.0190 | 0.0118 | 0.0100 |
| −0.04 | 0.0141 | 0.0109 | 0.0101 |
| −0.02 | 0.0111 | 0.0103 | 0.0101 |
| 0.00 | 0.0101 | 0.0101 | 0.0101 |
| 0.02 | 0.0111 | 0.0103 | 0.0101 |
| 0.04 | 0.0141 | 0.0109 | 0.0101 |
| 0.06 | 0.0190 | 0.0118 | 0.0100 |
| 0.08 | 0.0255 | 0.0132 | 0.0099 |
| 0.10 | 0.0335 | 0.0151 | 0.0098 |
| 0.12 | 0.0427 | 0.0176 | 0.0099 |
| 0.14 | 0.0527 | 0.0207 | 0.0100 |
| 0.16 | 0.0633 | 0.0245 | 0.0104 |
| 0.18 | 0.0740 | 0.0289 | 0.0110 |
| 0.20 | 0.0848 | 0.0339 | 0.0119 |
| 0.22 | 0.0952 | 0.0394 | 0.0133 |
| 0.24 | 0.1052 | 0.0453 | 0.0151 |

Its rises and masses are found in the same way. A rise that is smaller than the fit's miss gives only a rough mass.

| Along | Rise (meV) | Mass (mₑ) |
| --- | --- | --- |
| [−1 2 1] | 4.00 | 1.5 |
| (0.89, 0.29, 0.36) | 0.80 | 7.6 |
| (−0.15, −0.55, 0.82) | 0.00 | flat |

### Effective masses

The mass that counts for conduction averages over every valley and band that the carriers occupy. With one time τ between collisions, σ = ne²τ/m, so the calculated σ/τ and n give the tensor 1/m without any knowledge of τ.

For holes at 300 K, BoltzTraP2 returned these densities and conductivities, with σ/τ in 10¹⁶ S/(m s):

| Fermi level into the band (eV) | Holes per cm³ | xx | xy | xz | yy | yz | zz |
| --- | --- | --- | --- | --- | --- | --- | --- |
| −0.210 | 1.01×10¹⁶ | 0.0109 | 0.0032 | −0.0022 | 0.0124 | 0.0009 | 0.0196 |
| −0.190 | 2.20×10¹⁶ | 0.0237 | 0.0069 | −0.0047 | 0.0270 | 0.0021 | 0.0425 |
| −0.170 | 4.77×10¹⁶ | 0.0513 | 0.0150 | −0.0103 | 0.0584 | 0.0044 | 0.0922 |
| −0.150 | 1.03×10¹⁷ | 0.1111 | 0.0324 | −0.0223 | 0.1265 | 0.0096 | 0.1997 |
| −0.130 | 2.24×10¹⁷ | 0.2406 | 0.0701 | −0.0482 | 0.2739 | 0.0209 | 0.4324 |
| −0.110 | 4.84×10¹⁷ | 0.5202 | 0.1515 | −0.1043 | 0.5921 | 0.0451 | 0.9348 |
| −0.090 | 1.04×10¹⁸ | 1.1209 | 0.3263 | −0.2247 | 1.2757 | 0.0970 | 2.0149 |
| −0.070 | 2.24×10¹⁸ | 2.3997 | 0.6973 | −0.4810 | 2.7297 | 0.2070 | 4.3155 |
| −0.050 | 4.74×10¹⁸ | 5.0685 | 1.4677 | −1.0155 | 5.7597 | 0.4345 | 9.1232 |
| −0.030 | 9.82×10¹⁸ | 10.4300 | 2.9992 | −2.0885 | 11.8289 | 0.8827 | 18.8088 |
| −0.010 | 1.96×10¹⁹ | 20.5126 | 5.8198 | −4.1027 | 23.1796 | 1.6928 | 37.1226 |
| +0.010 | 3.68×10¹⁹ | 37.7176 | 10.4519 | −7.5306 | 42.3728 | 2.9707 | 68.6877 |
| +0.030 | 6.47×10¹⁹ | 63.8774 | 17.0557 | −12.7294 | 71.2015 | 4.6403 | 117.5150 |

Between those rows, the 1.0×10¹⁷ holes per cm³ of a net doping of 10¹⁷ have this σ/τ, in the same unit:

```
    0.1076     0.0314    -0.0216
    0.0314     0.1225     0.0093
   -0.0216     0.0093     0.1934
```

Dividing by ne²/mₑ = 0.2818, also in that unit, gives 1/m in 1/mₑ:

```
    0.382     0.111    -0.077
    0.111     0.435     0.033
   -0.077     0.033     0.686
```

Its principal masses are 1.4 along (−0.22, 0.03, 0.97), 1.9 along (0.59, 0.80, 0.11) and 3.6 along (0.78, −0.59, 0.19). The conductivity mass of grains side by side is their harmonic mean, 2.00 mₑ. The Fermi level lies 0.151 eV from the edge, inside the gap, where one parabolic band of free electrons would hold 7.33×10¹⁶ per cm³. The density-of-states mass is therefore (1.00×10¹⁷/7.33×10¹⁶)^(2/3) = 1.23 mₑ.

With four different tenths of the k-points left out of the fit, though never the two at the edges, the conductivity mass is 1.994, 1.995, 1.995 and 1.996. Its largest change, 0.0014 mₑ, is taken as the error from the sampling.

For electrons at 300 K, BoltzTraP2 returned these densities and conductivities, with σ/τ in 10¹⁶ S/(m s):

| Fermi level into the band (eV) | Electrons per cm³ | xx | xy | xz | yy | yz | zz |
| --- | --- | --- | --- | --- | --- | --- | --- |
| −0.256 | 1.26×10¹⁶ | 0.0065 | −0.0011 | −0.0004 | 0.0074 | 0.0015 | 0.0058 |
| −0.236 | 2.72×10¹⁶ | 0.0140 | −0.0024 | −0.0009 | 0.0161 | 0.0033 | 0.0125 |
| −0.216 | 5.90×10¹⁶ | 0.0303 | −0.0052 | −0.0020 | 0.0350 | 0.0073 | 0.0271 |
| −0.196 | 1.28×10¹⁷ | 0.0657 | −0.0112 | −0.0044 | 0.0758 | 0.0157 | 0.0587 |
| −0.176 | 2.77×10¹⁷ | 0.1424 | −0.0243 | −0.0095 | 0.1644 | 0.0341 | 0.1273 |
| −0.156 | 6.01×10¹⁷ | 0.3086 | −0.0527 | −0.0205 | 0.3561 | 0.0738 | 0.2758 |
| −0.136 | 1.30×10¹⁸ | 0.6683 | −0.1140 | −0.0445 | 0.7709 | 0.1596 | 0.5971 |
| −0.116 | 2.82×10¹⁸ | 1.4456 | −0.2462 | −0.0962 | 1.6666 | 0.3448 | 1.2912 |
| −0.096 | 6.08×10¹⁸ | 3.1199 | −0.5290 | −0.2076 | 3.5922 | 0.7413 | 2.7839 |
| −0.076 | 1.31×10¹⁹ | 6.7004 | −1.1251 | −0.4454 | 7.6928 | 1.5791 | 5.9660 |
| −0.056 | 2.79×10¹⁹ | 14.2436 | −2.3428 | −0.9447 | 16.2556 | 3.2997 | 12.6259 |
| −0.036 | 5.84×10¹⁹ | 29.6765 | −4.6745 | −1.9590 | 33.4535 | 6.6354 | 26.0639 |

Between those rows, the 1.0×10¹⁷ electrons per cm³ of a net doping of 10¹⁷ have this σ/τ, in the same unit:

```
    0.051367    -0.008781    -0.003421
   -0.008781     0.059285     0.012289
   -0.003421     0.012289     0.045917
```

Dividing by ne²/mₑ = 0.2818, also in that unit, gives 1/m in 1/mₑ:

```
    0.18228    -0.03116    -0.01214
   -0.03116     0.21039     0.04361
   -0.01214     0.04361     0.16294
```

Its principal masses are 4.0 along [−1 2 1], 6.0 along (0.89, 0.28, 0.36) and 7.3 along (−0.15, −0.55, 0.82). The conductivity mass of grains side by side is their harmonic mean, 5.40 mₑ. The Fermi level lies 0.202 eV from the edge, inside the gap, where one parabolic band of free electrons would hold 1.02×10¹⁶ per cm³. The density-of-states mass is therefore (1.00×10¹⁷/1.02×10¹⁶)^(2/3) = 4.60 mₑ.

With four different tenths of the k-points left out of the fit, though never the two at the edges, the conductivity mass is 5.427, 5.390, 5.407 and 5.443. Its largest change, 0.044 mₑ, is taken as the error from the sampling. BoltzTraP2's four fits and sums, for both carriers, took 28 s on 4 CPUs (AMD EPYC).

Hotter carriers reach further from the edge, where a band is no longer a parabola and other valleys begin:

| Carriers | T (K) | Lightest | Middle | Heaviest | Conductivity mass | Density-of-states mass |
| --- | --- | --- | --- | --- | --- | --- |
| holes | 300 | 1.42 | 1.92 | 3.60 | 2.00 | 1.23 |
| holes | 600 | 2.31 | 3.48 | 5.84 | 3.36 | 1.81 |
| holes | 900 | 3.67 | 5.35 | 9.29 | 5.29 | 2.47 |
| electrons | 300 | 3.97 | 5.97 | 7.34 | 5.40 | 4.60 |
| electrons | 600 | 7.18 | 8.15 | 11.4 | 8.58 | 4.91 |
| electrons | 900 | 9.64 | 12.0 | 16.0 | 12.0 | 4.81 |

### The undoped crystal

A band holds carriers as N = 2(m kT/2πħ²)^(3/2) levels at its edge would, with m the density-of-states mass above. Heat then excites nᵢ = √(N_c N_v) exp(−E_g/2kT) of each kind. The gap is 0.776 eV, as these bands have it, and is kept at its value for atoms at rest.

| T (K) | N_c (per cm³) | N_v (per cm³) | E_g/2kT | nᵢ (per cm³) | Fermi level above the valence top (eV) |
| --- | --- | --- | --- | --- | --- |
| 300 | 2.47×10²⁰ | 3.42×10¹⁹ | 15.00 | 2.81×10¹³ | 0.362 |
| 600 | 7.73×10²⁰ | 1.73×10²⁰ | 7.50 | 2.02×10¹⁷ | 0.349 |
| 900 | 1.38×10²¹ | 5.06×10²⁰ | 5.00 | 5.63×10¹⁸ | 0.349 |

### The Hall effect

With one kind of carrier alone, a Hall measurement gives n/r in place of the carriers' density n. With one time between collisions, the factor r is 1 for a single parabolic band, and departs from it where bands are warped or where light and heavy carriers conduct together. The sums were taken on a mesh of 81×75×75. For each carrier, S is the sum of v²(−∂f/∂E) along an axis, in 1/mₑ, and A is that of the slopes times the band's curvature in the plane of two axes, in 1/mₑ². For a field along axis 3, r₃ = A₁₂/(S₁S₂), and likewise for the others. None is given where the carriers would have to move along an axis with a mass over 3, since they would hop. A time that changes with energy would raise r. The fit and these sums took 21 s on 16 CPUs (AMD EPYC).

For holes, axes 1, 2 and 3 lie along (−0.22, 0.03, 0.97), (0.59, 0.80, 0.11) and (0.78, −0.59, 0.19).

| T (K) | Per cm³ | S₁ | S₂ | S₃ | A₂₃ | A₁₃ | A₁₂ | r₃ |
| --- | --- | --- | --- | --- | --- | --- | --- | --- |
| 300 | 10¹⁷ | 0.7047 | 0.5204 | 0.2779 | 0.1436 | 0.1965 | 0.3643 | 0.99 |
| 300 | 10¹⁹ | 0.6974 | 0.5107 | 0.2753 | 0.1392 | 0.1926 | 0.3529 | 0.99 |
| 300 | 10²⁰ | 0.6382 | 0.4368 | 0.2536 | 0.1068 | 0.1623 | 0.2683 | 0.96 |
| 600 | 10¹⁷ | 0.4326 | 0.2855 | 0.1744 | 0.05337 | 0.08990 | 0.1338 | 1.08 |
| 600 | 10¹⁹ | 0.4296 | 0.2829 | 0.1733 | 0.05236 | 0.08872 | 0.1313 | 1.08 |
| 600 | 10²⁰ | 0.4049 | 0.2621 | 0.1638 | 0.04453 | 0.07923 | 0.1113 | 1.05 |
| 900 | 10¹⁷ | 0.2719 | 0.1800 | 0.1167 | 0.02260 | 0.04375 | 0.05477 | 1.12 |
| 900 | 10¹⁹ | 0.2710 | 0.1793 | 0.1163 | 0.02239 | 0.04345 | 0.05422 | 1.12 |
| 900 | 10²⁰ | 0.2629 | 0.1737 | 0.1134 | 0.02060 | 0.04093 | 0.04964 | 1.09 |

### Limits

A mass's error bar is its largest change when a tenth of the k-points is left out of the fit. That covers the sampling alone, and not the functional or the model. Along (0.78, −0.59, 0.19) the holes' mass is over 3, so their motion that way would be by hopping, and band transport's values along it aren't to be believed. Any open shell's filling is the one in which the run settled, and wasn't compared with others. No Boltzmann mobility is given. Moments that heat has disordered would scatter the carriers and change their bands, which this calculation leaves out. Whether the crystal can be doped is a question for its defects.

## Thermoelectric transport in SrCoCu3O4 (S185)

The bands are VASP's, in r²SCAN, with a Hubbard U where the polymorph has one.

The values are those of state S185, which stands for the polymorph. The bands, and any rates of scattering, are those of the calculation of the carriers.

### From the bands alone

The Seebeck coefficient S is the mean entropy that a carrier takes with it, over its charge. It depends on how the time between collisions changes with energy, and not on its size, so with few carriers, all of one kind, the bands nearly settle it. Rigid bands are filled to each doping. Two simple models show how much it hangs on the scattering: one time for all carriers, and a rate in proportion to the density of states, as sound waves give. σ/τ is the conductivity for each second of that one time. A mean S is tr(σS)/tr σ, in which each direction counts by its conductivity, so off-diagonal terms can put it outside the three entries shown. The second model's rate can turn the sign of S, which is that model's doing and no prediction. Where heat excites about as many carriers as the doping gives, electrons and holes cancel in S, which then hangs on the gap and on the ratio of their times.

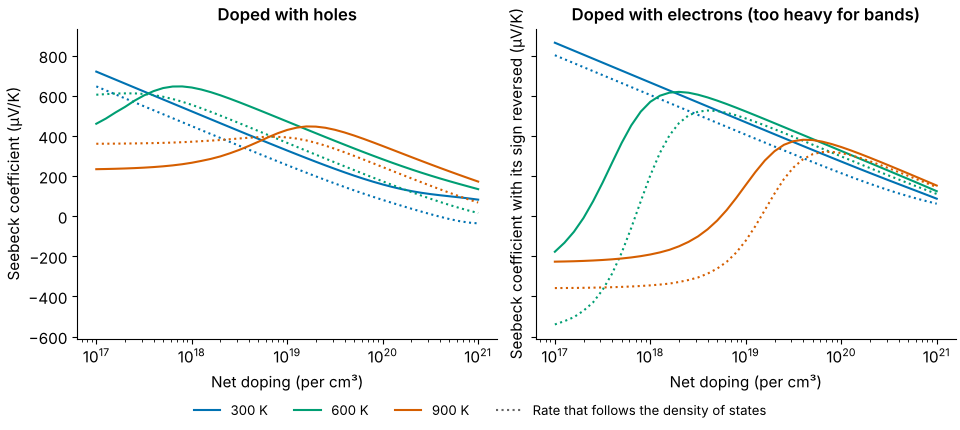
The Seebeck coefficient of SrCoCu3O4 (S185) from its bands alone, for grains side by side. Solid lines give every carrier the same time between collisions, and dotted ones a rate of scattering in proportion to the density of states. Where the carriers are too heavy for bands, the values are only formal.

With holes, BoltzTraP2's sums give the following, with S in μV/K:

| T (K) | Net doping per cm³ | Fermi level into the band (eV) | S xx | S yy | S zz | Mean S | Mean S in the second model | σ/τ (S/(m s)) |
| --- | --- | --- | --- | --- | --- | --- | --- | --- |
| 300 | 10¹⁷ | −0.151 | +718 | +717 | +726 | +720 | +646 | 1.41×10¹⁵ |
| 300 | 3×10¹⁷ | −0.122 | +624 | +622 | +632 | +625 | +552 | 4.23×10¹⁵ |
| 300 | 10¹⁸ | −0.091 | +520 | +518 | +528 | +522 | +448 | 1.41×10¹⁶ |
| 300 | 3×10¹⁸ | −0.062 | +426 | +425 | +434 | +428 | +355 | 4.22×10¹⁶ |
| 300 | 10¹⁹ | −0.029 | +325 | +324 | +333 | +327 | +254 | 1.39×10¹⁷ |
| 300 | 3×10¹⁹ | +0.003 | +237 | +236 | +246 | +239 | +167 | 4.07×10¹⁷ |
| 300 | 10²⁰ | +0.047 | +152 | +157 | +165 | +158 | +81 | 1.25×10¹⁸ |
| 300 | 3×10²⁰ | +0.099 | +96 | +118 | +117 | +111 | +13 | 3.07×10¹⁸ |
| 300 | 10²¹ | +0.162 | +56 | +102 | +83 | +82 | −36 | 7.04×10¹⁸ |
| 600 | 10¹⁷ | −0.336 | +263 | +426 | +588 | +460 | +605 | 2.69×10¹⁵ |
| 600 | 3×10¹⁷ | −0.314 | +473 | +582 | +661 | +595 | +610 | 3.71×10¹⁵ |
| 600 | 10¹⁸ | −0.264 | +602 | +650 | +655 | +641 | +554 | 8.84×10¹⁵ |
| 600 | 3×10¹⁸ | −0.209 | +550 | +585 | +576 | +571 | +467 | 2.53×10¹⁶ |
| 600 | 10¹⁹ | −0.147 | +452 | +486 | +475 | +471 | +365 | 8.32×10¹⁶ |
| 600 | 3×10¹⁹ | −0.089 | +360 | +395 | +383 | +379 | +272 | 2.46×10¹⁷ |
| 600 | 10²⁰ | −0.023 | +263 | +300 | +286 | +283 | +173 | 7.80×10¹⁷ |
| 600 | 3×10²⁰ | +0.042 | +183 | +225 | +206 | +206 | +91 | 2.09×10¹⁸ |
| 600 | 10²¹ | +0.123 | +113 | +157 | +131 | +134 | +16 | 5.40×10¹⁸ |
| 900 | 10¹⁷ | −0.348 | +23 | +243 | +360 | +234 | +361 | 4.32×10¹⁶ |
| 900 | 3×10¹⁷ | −0.347 | +32 | +250 | +365 | +241 | +363 | 4.36×10¹⁶ |
| 900 | 10¹⁸ | −0.342 | +63 | +275 | +382 | +266 | +371 | 4.48×10¹⁶ |
| 900 | 3×10¹⁸ | −0.328 | +147 | +337 | +419 | +327 | +386 | 4.90×10¹⁶ |
| 900 | 10¹⁹ | −0.287 | +330 | +445 | +467 | +430 | +392 | 7.25×10¹⁶ |
| 900 | 3×10¹⁹ | −0.216 | +402 | +452 | +436 | +433 | +339 | 1.66×10¹⁷ |
| 900 | 10²⁰ | −0.123 | +334 | +369 | +346 | +349 | +244 | 5.19×10¹⁷ |
| 900 | 3×10²⁰ | −0.034 | +249 | +282 | +257 | +262 | +156 | 1.46×10¹⁸ |
| 900 | 10²¹ | +0.073 | +164 | +192 | +164 | +172 | +68 | 4.15×10¹⁸ |

With four different tenths of the k-points left out of the fit, the mean S at 300 K and 10¹⁹ holes per cm³ is +326.8, +326.9, +327.1 and +326.7.

With electrons, which are too heavy for band transport, so that these are formal values, BoltzTraP2's sums give the following, with S in μV/K:

| T (K) | Net doping per cm³ | Fermi level into the band (eV) | S xx | S yy | S zz | Mean S | Mean S in the second model | σ/τ (S/(m s)) |
| --- | --- | --- | --- | --- | --- | --- | --- | --- |
| 300 | 10¹⁷ | −0.202 | −892 | −854 | −859 | −864 | −802 | 5.22×10¹⁴ |
| 300 | 3×10¹⁷ | −0.174 | −798 | −760 | −764 | −769 | −707 | 1.57×10¹⁵ |
| 300 | 10¹⁸ | −0.142 | −694 | −656 | −661 | −666 | −603 | 5.22×10¹⁵ |
| 300 | 3×10¹⁸ | −0.114 | −599 | −561 | −566 | −571 | −509 | 1.56×10¹⁶ |
| 300 | 10¹⁹ | −0.083 | −496 | −458 | −462 | −467 | −406 | 5.20×10¹⁶ |
| 300 | 3×10¹⁹ | −0.054 | −402 | −364 | −368 | −373 | −313 | 1.55×10¹⁷ |
| 300 | 10²⁰ | −0.020 | −300 | −262 | −266 | −272 | −214 | 5.01×10¹⁷ |
| 300 | 3×10²⁰ | +0.013 | −210 | −170 | −174 | −182 | −132 | 1.40×10¹⁸ |
| 300 | 10²¹ | +0.062 | −109 | −72 | −74 | −87 | −62 | 3.71×10¹⁸ |
| 600 | 10¹⁷ | −0.414 | −75 | +126 | +389 | +177 | +540 | 2.18×10¹⁵ |
| 600 | 3×10¹⁷ | −0.391 | −365 | −190 | +97 | −144 | +383 | 2.18×10¹⁵ |
| 600 | 10¹⁸ | −0.342 | −645 | −576 | −464 | −570 | −203 | 3.75×10¹⁵ |
| 600 | 3×10¹⁸ | −0.287 | −632 | −600 | −586 | −608 | −517 | 1.00×10¹⁶ |
| 600 | 10¹⁹ | −0.225 | −539 | −512 | −513 | −522 | −487 | 3.28×10¹⁶ |
| 600 | 3×10¹⁹ | −0.167 | −445 | −418 | −421 | −428 | −399 | 9.78×10¹⁶ |
| 600 | 10²⁰ | −0.104 | −341 | −315 | −318 | −325 | −298 | 3.20×10¹⁷ |
| 600 | 3×10²⁰ | −0.042 | −245 | −219 | −223 | −230 | −206 | 9.16×10¹⁷ |
| 600 | 10²¹ | +0.035 | −135 | −114 | −118 | −124 | −111 | 2.58×10¹⁸ |
| 900 | 10¹⁷ | −0.426 | +15 | +235 | +355 | +227 | +358 | 4.29×10¹⁶ |
| 900 | 3×10¹⁷ | −0.425 | +6 | +227 | +350 | +219 | +356 | 4.26×10¹⁶ |
| 900 | 10¹⁸ | −0.420 | −26 | +199 | +330 | +191 | +345 | 4.18×10¹⁶ |
| 900 | 3×10¹⁸ | −0.406 | −113 | +115 | +266 | +108 | +309 | 4.01×10¹⁶ |
| 900 | 10¹⁹ | −0.364 | −320 | −148 | +9 | −156 | +122 | 4.27×10¹⁶ |
| 900 | 3×10¹⁹ | −0.294 | −420 | −362 | −310 | −371 | −231 | 7.77×10¹⁶ |
| 900 | 10²⁰ | −0.201 | −357 | −335 | −336 | −344 | −314 | 2.32×10¹⁷ |
| 900 | 3×10²⁰ | −0.112 | −265 | −248 | −255 | −257 | −242 | 6.65×10¹⁷ |
| 900 | 10²¹ | −0.004 | −157 | −143 | −154 | −152 | −144 | 1.94×10¹⁸ |

With four different tenths of the k-points left out of the fit, the mean S at 300 K and 10¹⁹ electrons per cm³ is −467.5, −467.3, −467.6 and −467.8.

### Limits

The error bar on a Seebeck coefficient from the bands alone is its largest change when a tenth of the k-points is left out of the fit. That covers the sampling alone, and not the functional or the model. Along (0.78, −0.59, 0.19) the holes' mass is over 3, so their motion that way would be by hopping, and band transport's values along it aren't to be believed. U − J is 4 eV on Co d, as fixed by matching half of HSE06's gap in this compound. The moments were started parallel, as in the lowest of the calculated orders, and the cell ended with 8.0 μB. That state is kept at every temperature. That parts the two spins' edges by 143 meV for holes and 797 meV for electrons. Once heat disorders the moments both spins would count alike, which can double a band's effective density of states and add up to (k/e) ln 2 to the size of its Seebeck coefficient. Any open shell's filling is the one in which the run settled, and wasn't compared with others. No power factor is given. Moments that heat has disordered would scatter the carriers and change their bands, which this calculation leaves out. The electrons are so heavy that they may hop, and the Seebeck coefficient of a band then doesn't apply. The bands are taken as rigid, and as they are at 0 K. Whether the crystal can be doped so far, or survives these temperatures, isn't decided here.

## Molecular dynamics of SrCoCu3O4, polymorph S185

Classical molecular dynamics in a learned interatomic potential, by velocity Verlet with stochastic rescaling of the velocities and of the cell, which sample the constant-temperature, constant-pressure ensemble. It asks whether the structure survives heat, where it melts, and how its atoms move. The nuclei are classical, which overstates the heat capacity and the expansion of light or stiffly bound atoms near room temperature, and understates their motion. The potential has no explicit electrons or spins. The runs last tens of picoseconds in small boxes, so surviving them shows that nothing happens quickly, and says nothing of slow decomposition.

### The box

Relaxed again in the learned potential, the cell has 18 atoms, with a = 6.251, b = 6.481 and c = 6.522 Å, α = 89.0°, β = 89.8° and γ = 88.2°. Its volume is 14.669 Å³ per atom, 2.1% more than in r²SCAN+rVV10. This is the smallest cell with its shortest edges, and all directions below refer to it.

| Atom | Element | x | y | z |
| --- | --- | --- | --- | --- |
| 1 | O | 0.1245 | 0.6602 | 0.2726 |
| 2 | O | 0.3595 | 0.8899 | 0.6627 |
| 3 | O | 0.6155 | 0.8660 | 0.0637 |
| 4 | O | 0.1177 | 0.3483 | 0.9034 |
| 5 | O | 0.9223 | 0.2779 | 0.2911 |
| 6 | O | 0.8585 | 0.9372 | 0.7254 |
| 7 | O | 0.6914 | 0.5228 | 0.7108 |
| 8 | O | 0.4449 | 0.2935 | 0.2577 |
| 9 | Co | 0.6134 | 0.7851 | 0.7817 |
| 10 | Co | 0.1658 | 0.3768 | 0.1828 |
| 11 | Cu | 0.3687 | 0.7744 | 0.1759 |
| 12 | Cu | 0.4090 | 0.0732 | 0.4435 |
| 13 | Cu | 0.8885 | 0.0936 | 0.4959 |
| 14 | Cu | 0.5817 | 0.4234 | 0.4724 |
| 15 | Cu | 0.8672 | 0.7655 | 0.1768 |
| 16 | Cu | 0.2291 | 0.1128 | 0.7931 |
| 17 | Sr | 0.7239 | 0.2330 | 0.9737 |
| 18 | Sr | 0.0802 | 0.6221 | 0.6455 |

It was repeated 3×2×2 times, which gives 216 atoms and a box 13.0 Å wide at its narrowest. The time step was 2 fs, set by the lightest atom.

### Heating until it flows

Three independent runs began at 100 K and were heated at 20 K/ps at zero pressure, with the cell free to change size and shape. The first run's table has every element. Each row is a mean over 2 ps. An element's order is the projection of its 20 strongest Bragg amplitudes on those of the crystal at rest, Re Σ F(hkl) F₀(hkl)* / Σ |F₀(hkl)|². Vibration lowers it gently, and melting takes it to 0. Its move is the mean squared shift, in Å², of its atoms' mean positions since two rows before. The order counts as lost from where its mean over the atoms stays under 0.25, which sliding layers or turning groups can bring about too. The box flows from where every element's move stays over 1.5 Å².

| T (K) | Enthalpy (meV/atom) | V (Å³/atom) | O order | Co order | Cu order | Sr order | Mean order | O move | Co move | Cu move | Sr move |
| --- | --- | --- | --- | --- | --- | --- | --- | --- | --- | --- | --- |
| 120 | 0.0 | 14.681 | 0.98 | 0.99 | 0.99 | 0.99 | 0.99 | 0.00 | 0.00 | 0.00 | 0.00 |
| 160 | 10.2 | 14.727 | 0.97 | 0.99 | 0.98 | 0.99 | 0.98 | 0.00 | 0.00 | 0.00 | 0.00 |
| 200 | 20.7 | 14.746 | 0.96 | 0.99 | 0.98 | 0.98 | 0.97 | 0.00 | 0.00 | 0.00 | 0.00 |
| 240 | 29.1 | 14.708 | 0.96 | 0.98 | 0.97 | 0.98 | 0.97 | 0.00 | 0.00 | 0.00 | 0.00 |
| 280 | 40.2 | 14.737 | 0.94 | 0.98 | 0.96 | 0.97 | 0.96 | 0.00 | 0.00 | 0.00 | 0.00 |
| 320 | 53.7 | 14.693 | 0.93 | 0.97 | 0.95 | 0.96 | 0.94 | 0.00 | 0.00 | 0.00 | 0.00 |
| 360 | 64.7 | 14.752 | 0.92 | 0.97 | 0.96 | 0.96 | 0.94 | 0.01 | 0.00 | 0.00 | 0.00 |
| 400 | 81.1 | 14.790 | 0.92 | 0.97 | 0.95 | 0.95 | 0.94 | 0.00 | 0.00 | 0.00 | 0.00 |
| 440 | 83.2 | 14.811 | 0.91 | 0.97 | 0.94 | 0.95 | 0.93 | 0.01 | 0.00 | 0.00 | 0.00 |
| 480 | 91.9 | 14.763 | 0.90 | 0.96 | 0.94 | 0.95 | 0.92 | 0.00 | 0.00 | 0.00 | 0.00 |
| 520 | 105.0 | 14.696 | 0.87 | 0.96 | 0.92 | 0.92 | 0.90 | 0.03 | 0.00 | 0.02 | 0.01 |
| 560 | 117.9 | 14.826 | 0.79 | 0.94 | 0.86 | 0.86 | 0.84 | 0.09 | 0.02 | 0.07 | 0.10 |
| 600 | 121.8 | 14.663 | 0.68 | 0.93 | 0.84 | 0.80 | 0.78 | 0.17 | 0.03 | 0.09 | 0.17 |
| 640 | 135.8 | 14.791 | 0.66 | 0.93 | 0.82 | 0.78 | 0.76 | 0.08 | 0.03 | 0.09 | 0.14 |
| 680 | 143.1 | 14.891 | 0.71 | 0.93 | 0.82 | 0.79 | 0.78 | 0.01 | 0.00 | 0.01 | 0.01 |
| 720 | 150.5 | 14.785 | 0.71 | 0.93 | 0.83 | 0.78 | 0.78 | 0.01 | 0.00 | 0.01 | 0.01 |
| 760 | 161.7 | 14.690 | 0.63 | 0.92 | 0.80 | 0.78 | 0.74 | 0.02 | 0.00 | 0.02 | 0.01 |
| 800 | 176.3 | 14.629 | 0.61 | 0.91 | 0.78 | 0.77 | 0.72 | 0.02 | 0.00 | 0.02 | 0.01 |
| 840 | 189.9 | 14.603 | 0.60 | 0.91 | 0.76 | 0.75 | 0.70 | 0.01 | 0.00 | 0.01 | 0.01 |
| 880 | 190.7 | 14.662 | 0.60 | 0.91 | 0.76 | 0.72 | 0.70 | 0.02 | 0.01 | 0.02 | 0.02 |
| 920 | 207.5 | 14.638 | 0.63 | 0.91 | 0.78 | 0.75 | 0.72 | 0.01 | 0.00 | 0.01 | 0.01 |
| 960 | 229.2 | 14.852 | 0.59 | 0.90 | 0.74 | 0.75 | 0.69 | 0.03 | 0.01 | 0.03 | 0.02 |
| 1000 | 236.8 | 14.856 | 0.59 | 0.90 | 0.75 | 0.75 | 0.70 | 0.02 | 0.01 | 0.02 | 0.02 |
| 1040 | 263.3 | 14.650 | 0.53 | 0.90 | 0.71 | 0.76 | 0.66 | 0.03 | 0.01 | 0.05 | 0.02 |
| 1080 | 274.0 | 14.665 | 0.52 | 0.87 | 0.67 | 0.74 | 0.64 | 0.04 | 0.01 | 0.06 | 0.03 |
| 1120 | 277.2 | 14.635 | 0.54 | 0.87 | 0.69 | 0.72 | 0.65 | 0.04 | 0.02 | 0.05 | 0.02 |
| 1160 | 281.6 | 14.844 | 0.52 | 0.88 | 0.69 | 0.71 | 0.64 | 0.04 | 0.02 | 0.07 | 0.02 |
| 1200 | 298.9 | 14.780 | 0.55 | 0.88 | 0.71 | 0.72 | 0.66 | 0.02 | 0.01 | 0.02 | 0.02 |
| 1240 | 311.5 | 14.661 | 0.51 | 0.89 | 0.68 | 0.71 | 0.63 | 0.03 | 0.01 | 0.03 | 0.01 |
| 1280 | 319.0 | 14.623 | 0.49 | 0.90 | 0.67 | 0.74 | 0.62 | 0.05 | 0.01 | 0.04 | 0.02 |
| 1320 | 347.5 | 14.531 | 0.45 | 0.88 | 0.61 | 0.71 | 0.58 | 0.05 | 0.01 | 0.08 | 0.04 |
| 1360 | 333.8 | 14.769 | 0.51 | 0.88 | 0.63 | 0.71 | 0.62 | 0.05 | 0.02 | 0.06 | 0.03 |
| 1400 | 361.1 | 14.818 | 0.48 | 0.85 | 0.59 | 0.67 | 0.58 | 0.06 | 0.02 | 0.08 | 0.03 |
| 1440 | 389.6 | 14.788 | 0.48 | 0.84 | 0.58 | 0.69 | 0.58 | 0.12 | 0.05 | 0.12 | 0.04 |
| 1480 | 408.1 | 14.808 | 0.43 | 0.84 | 0.51 | 0.65 | 0.53 | 0.12 | 0.04 | 0.27 | 0.06 |
| 1520 | 429.5 | 14.896 | 0.42 | 0.80 | 0.48 | 0.58 | 0.50 | 0.19 | 0.06 | 0.42 | 0.12 |
| 1560 | 455.1 | 15.130 | 0.40 | 0.78 | 0.46 | 0.60 | 0.48 | 0.39 | 0.16 | 0.62 | 0.13 |
| 1600 | 487.9 | 15.308 | 0.30 | 0.65 | 0.35 | 0.55 | 0.38 | 1.32 | 0.42 | 1.33 | 0.31 |
| 1640 | 515.7 | 15.117 | 0.19 | 0.53 | 0.22 | 0.41 | 0.26 | 2.13 | 0.66 | 1.96 | 0.63 |
| 1680 | 550.7 | 15.296 | 0.09 | 0.36 | 0.15 | 0.27 | 0.16 | 3.67 | 1.56 | 3.41 | 1.93 |
| 1720 | 582.1 | 15.526 | -0.01 | 0.11 | 0.05 | 0.08 | 0.03 | 5.71 | 3.46 | 5.67 | 4.37 |
| 1760 | 601.2 | 15.320 | 0.02 | 0.02 | 0.01 | 0.04 | 0.02 | 7.48 | 6.07 | 9.46 | 8.49 |
| 1800 | 621.2 | 15.165 | 0.02 | 0.00 | 0.02 | 0.03 | 0.02 | 6.85 | 6.67 | 10.01 | 4.30 |
| 1840 | 635.3 | 15.694 | -0.02 | 0.04 | -0.01 | 0.06 | 0.00 | 8.43 | 5.10 | 8.28 | 3.81 |
| 1880 | 659.5 | 16.155 | 0.01 | 0.00 | 0.00 | 0.04 | 0.01 | 8.74 | 8.56 | 8.66 | 5.57 |

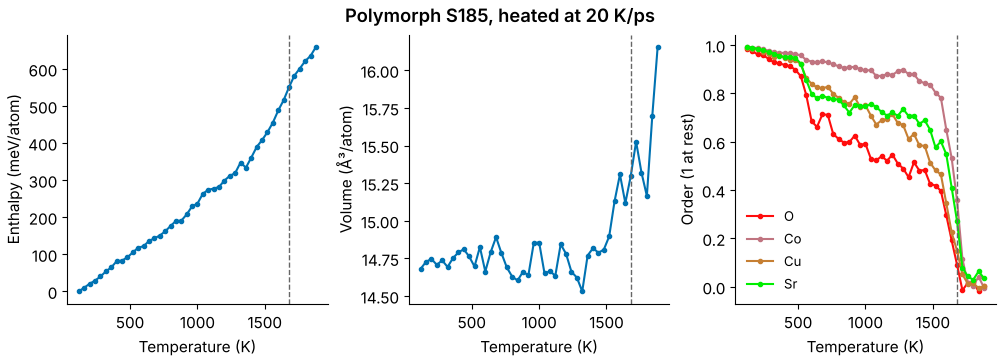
The enthalpy (from the first point), volume and each element's order as polymorph S185 is heated at 20 K/ps in the learned potential. The dashed line, at 1680 K, is where the order's mean over the atoms falls under 0.25 for good.

Heated at 20 K/ps, the crystal lost its order at about 1680 K and flowed from there. A perfect crystal with no surface superheats at this rate, so it would melt below where it flowed.

Another run, with the order's mean over the atoms, and the least move among the elements:

| T (K) | Enthalpy (meV/atom) | V (Å³/atom) | Mean order | Move |
| --- | --- | --- | --- | --- |
| 120 | 0.0 | 14.697 | 0.98 | 0.00 |
| 160 | 8.7 | 14.696 | 0.98 | 0.00 |
| 200 | 20.7 | 14.690 | 0.97 | 0.00 |
| 240 | 32.5 | 14.716 | 0.96 | 0.00 |
| 280 | 40.2 | 14.729 | 0.96 | 0.00 |
| 320 | 51.7 | 14.716 | 0.95 | 0.00 |
| 360 | 65.9 | 14.762 | 0.92 | 0.01 |
| 400 | 70.7 | 14.734 | 0.94 | 0.00 |
| 440 | 84.3 | 14.699 | 0.91 | 0.00 |
| 480 | 96.3 | 14.767 | 0.88 | 0.01 |
| 520 | 111.3 | 14.780 | 0.89 | 0.00 |
| 560 | 115.9 | 14.689 | 0.90 | 0.01 |
| 600 | 131.4 | 14.817 | 0.89 | 0.01 |
| 640 | 133.9 | 14.755 | 0.88 | 0.01 |
| 680 | 149.6 | 14.775 | 0.86 | 0.02 |
| 720 | 156.9 | 14.728 | 0.82 | 0.02 |
| 760 | 172.6 | 14.732 | 0.79 | 0.03 |
| 800 | 191.1 | 14.648 | 0.78 | 0.00 |
| 840 | 191.0 | 14.709 | 0.79 | 0.01 |
| 880 | 206.3 | 14.706 | 0.78 | 0.00 |
| 920 | 203.2 | 14.545 | 0.77 | 0.01 |
| 960 | 226.3 | 14.664 | 0.74 | 0.01 |
| 1000 | 234.6 | 14.697 | 0.76 | 0.01 |
| 1040 | 260.3 | 14.655 | 0.73 | 0.01 |
| 1080 | 252.9 | 14.519 | 0.71 | 0.01 |
| 1120 | 275.9 | 14.596 | 0.70 | 0.02 |
| 1160 | 293.3 | 14.616 | 0.69 | 0.02 |
| 1200 | 292.9 | 14.794 | 0.69 | 0.02 |
| 1240 | 316.3 | 14.753 | 0.67 | 0.02 |
| 1280 | 325.5 | 14.727 | 0.68 | 0.02 |
| 1320 | 329.9 | 14.728 | 0.69 | 0.02 |
| 1360 | 354.9 | 14.929 | 0.68 | 0.02 |
| 1400 | 373.2 | 14.773 | 0.62 | 0.03 |
| 1440 | 405.6 | 15.063 | 0.63 | 0.04 |
| 1480 | 403.0 | 14.994 | 0.57 | 0.10 |
| 1520 | 424.0 | 14.861 | 0.55 | 0.07 |
| 1560 | 475.2 | 14.855 | 0.43 | 0.17 |
| 1600 | 520.9 | 15.248 | 0.27 | 0.75 |
| 1640 | 519.1 | 15.400 | 0.14 | 0.94 |
| 1680 | 559.7 | 15.269 | 0.05 | 2.51 |
| 1720 | 590.3 | 15.363 | 0.02 | 3.61 |
| 1760 | 589.9 | 15.209 | 0.01 | 4.20 |
| 1800 | 607.3 | 15.318 | 0.02 | 3.38 |
| 1840 | 623.9 | 15.507 | 0.01 | 5.73 |

Another run, with the order's mean over the atoms, and the least move among the elements:

| T (K) | Enthalpy (meV/atom) | V (Å³/atom) | Mean order | Move |
| --- | --- | --- | --- | --- |
| 120 | 0.0 | 14.676 | 0.99 | 0.00 |
| 160 | 10.9 | 14.730 | 0.98 | 0.00 |
| 200 | 21.4 | 14.737 | 0.97 | 0.00 |
| 240 | 30.7 | 14.751 | 0.97 | 0.00 |
| 280 | 40.4 | 14.685 | 0.96 | 0.00 |
| 320 | 50.4 | 14.714 | 0.96 | 0.00 |
| 360 | 64.0 | 14.817 | 0.93 | 0.00 |
| 400 | 76.2 | 14.788 | 0.94 | 0.00 |
| 440 | 86.3 | 14.781 | 0.93 | 0.00 |
| 480 | 98.1 | 14.848 | 0.91 | 0.00 |
| 520 | 106.8 | 14.698 | 0.87 | 0.02 |
| 560 | 109.7 | 14.572 | 0.81 | 0.03 |
| 600 | 124.2 | 14.696 | 0.82 | 0.01 |
| 640 | 135.4 | 14.790 | 0.82 | 0.00 |
| 680 | 140.8 | 14.668 | 0.80 | 0.00 |
| 720 | 155.7 | 14.567 | 0.79 | 0.00 |
| 760 | 169.4 | 14.638 | 0.78 | 0.01 |
| 800 | 191.6 | 14.582 | 0.77 | 0.01 |
| 840 | 187.4 | 14.623 | 0.78 | 0.01 |
| 880 | 192.1 | 14.540 | 0.78 | 0.01 |
| 920 | 207.1 | 14.644 | 0.79 | 0.01 |
| 960 | 223.5 | 14.675 | 0.76 | 0.01 |
| 1000 | 246.7 | 14.681 | 0.74 | 0.01 |
| 1040 | 247.4 | 14.844 | 0.76 | 0.01 |
| 1080 | 264.5 | 14.716 | 0.74 | 0.01 |
| 1120 | 276.8 | 14.729 | 0.73 | 0.01 |
| 1160 | 283.8 | 14.804 | 0.72 | 0.01 |
| 1200 | 299.3 | 14.743 | 0.71 | 0.01 |
| 1240 | 316.2 | 14.794 | 0.68 | 0.01 |
| 1280 | 319.8 | 14.845 | 0.68 | 0.01 |
| 1320 | 345.1 | 14.912 | 0.62 | 0.05 |
| 1360 | 356.0 | 14.851 | 0.66 | 0.02 |
| 1400 | 366.8 | 14.853 | 0.64 | 0.06 |
| 1440 | 386.9 | 14.948 | 0.55 | 0.12 |
| 1480 | 391.3 | 14.741 | 0.60 | 0.09 |
| 1520 | 418.9 | 14.806 | 0.56 | 0.07 |
| 1560 | 422.0 | 15.000 | 0.49 | 0.11 |
| 1600 | 457.0 | 14.965 | 0.48 | 0.08 |
| 1640 | 489.5 | 15.138 | 0.43 | 0.31 |
| 1680 | 506.4 | 15.041 | 0.37 | 0.52 |
| 1720 | 554.3 | 15.355 | 0.25 | 1.02 |
| 1760 | 589.3 | 15.371 | 0.12 | 2.61 |
| 1800 | 612.6 | 15.345 | 0.04 | 6.00 |
| 1840 | 611.7 | 15.478 | 0.02 | 5.24 |
| 1880 | 624.5 | 15.369 | 0.00 | 4.32 |
| 1920 | 647.5 | 15.534 | -0.01 | 5.75 |

Read in the same way, the runs give:

| Run | Order lost (K) | Flows (K) |
| --- | --- | --- |
| 1 | 1680 | 1680 |
| 2 | 1640 | 1680 |
| 3 | 1720 | 1760 |

Over 3 independent heating runs the order was lost at 1680 ± 23 K. That error is the runs' scatter, and leaves out the potential's own. It is the standard error of the mean, or half the step between rows if that is larger.

### The crystal beside its own melt

A second copy of the box was melted, and cooled to 1200 K. That melt and the crystal were each followed there for 8 ps at zero pressure. The enthalpy is from the crystal at rest. Errors are from five blocks, and are doubled, since blocks so short are correlated.

|  | Enthalpy (meV/atom) | V (Å³/atom) |
| --- | --- | --- |
| Crystal | 327.3 ± 4.0 | 14.782 ± 0.086 |
| Melt | 429.6 ± 4.3 | 14.985 ± 0.104 |

So the heat of melting at that temperature is 429.6 − 327.3 = 102 ± 6 meV per atom, and the volume changes by 14.985/14.782 − 1 = 1%. A melt that is thick at that temperature may not have had time to settle, which those errors leave out.

A surface takes away the barrier to melting, so such a melt was stacked on a slab of the crystal 37.6 Å thick, cut across the a axis where that leaves the least dipole. That gave 648 atoms, 58.1 Å long, with two interfaces of 170 Å². Copies settled for 4 ps at each temperature and then ran for 40 ps at zero pressure. Melting takes up heat and freezing gives it out, so the enthalpy shows which side grows. The table has it in meV per atom, from the mean of each run's first three values.

| Time (ps) | 960 K | 1080 K | 1200 K | 1320 K | 1440 K | 1570 K |
| --- | --- | --- | --- | --- | --- | --- |
| 1 | 7.2 | -0.9 | 0.4 | -5.5 | 3.0 | -9.8 |
| 3 | -2.0 | -2.5 | 1.9 | -1.6 | -3.1 | -4.2 |
| 5 | -5.2 | 3.4 | -2.3 | 7.0 | 0.1 | 13.9 |
| 7 | 2.5 | 8.0 | -0.4 | 1.4 | 6.9 | 17.8 |
| 9 | -6.7 | -1.1 | 4.7 | 9.6 | 19.1 | 7.0 |
| 11 | -3.7 | -6.4 | 4.5 | 10.0 | 25.0 | 28.0 |
| 13 | -9.3 | -6.3 | 3.8 | 8.1 | 22.0 | 13.6 |
| 15 | -15.1 | -1.9 | 4.8 | 11.9 | 18.8 | 25.0 |
| 17 | -6.3 | 4.3 | 4.7 | 8.7 | 18.4 | 29.7 |
| 19 | -6.4 | -0.3 | 10.2 | 17.8 | 34.2 | 27.6 |
| 21 | -3.9 | -8.3 | 5.6 | 14.1 | 28.4 | 21.3 |
| 23 | -5.1 | -3.4 | 0.4 | 11.7 | 37.6 | 31.2 |
| 25 | -10.2 | -8.0 | -0.5 | 17.5 | 48.6 | 31.5 |
| 27 | -12.2 | -5.1 | -1.8 | 13.4 | 42.4 | 24.4 |
| 29 | -8.8 | -2.8 | -4.4 | 8.9 | 28.4 | 33.1 |
| 31 | -14.7 | -3.0 | -0.9 | 14.1 | 32.9 | 23.8 |
| 33 | -14.0 | -7.6 | -3.5 | 22.1 | 39.1 | 18.1 |
| 35 | -10.6 | -6.3 | 2.8 | 17.6 | 29.6 | 18.3 |
| 37 | -6.9 | 4.6 | 4.6 | 15.7 | 40.5 | 8.2 |
| 39 | -6.4 | -0.1 | -0.7 | 17.5 | 42.0 | 17.7 |

The mean of the last three values, over the heat of melting of 102 meV per atom, is the run's rise, which is about the share of the box that melted between those times. It misses what melted sooner, so it can be small in a hot run whose slab has gone. Its error is from the scatter between successive values, taken 1.6 times since they are correlated. The table also gives the share of each element's atoms in the slab that ended within 1.5 Å of where they began, and the share of the melt's atoms within 0.7 Å of the crystal's lattice, carried on beyond its faces, at the start and at the end. A run melts if its rise is over 6% and over twice its error. If instead no element kept 30% of its places, its slab counts as gone, by melting while it settled, provided that a colder run melted. Otherwise it has only left its places, as sliding would do too. It grows if half the melt ends on the lattice, or if the enthalpy fell by 6% and the share on the lattice rose by 10 points, since a cold melt also gives out heat by relaxing.

| T (K) | Rise (%) | O kept (%) | Co kept (%) | Cu kept (%) | Sr kept (%) | Melt on the lattice (%) | Verdict |
| --- | --- | --- | --- | --- | --- | --- | --- |
| 960 | -8 ± 5 | 92 | 100 | 92 | 94 | 4 to 6 | steady |
| 1080 | -1 ± 5 | 90 | 98 | 87 | 96 | 6 to 3 | steady |
| 1200 | 2 ± 3 | 80 | 81 | 72 | 83 | 6 to 3 | steady |
| 1320 | 17 ± 5 | 42 | 58 | 35 | 54 | 1 to 2 | melts |
| 1440 | 37 ± 7 | 4 | 17 | 4 | 6 | 2 to 4 | melts |
| 1570 | 14 ± 9 | 1 | 0 | 2 | 0 | 4 to 3 | slab gone |

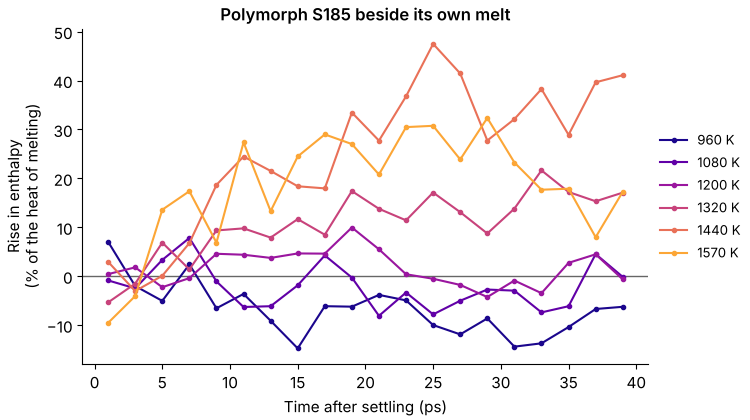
The enthalpy of a box of polymorph S185 and its melt against time, at 6 temperatures, from each run's start and as a share of the heat of melting. A rising line is melting, and a falling one is growth or a relaxing melt. A level line is a slab that neither melts nor grows, or one that has already gone. At 1570 K the slab had gone, but any rise from the run's start to its end is too small or too uncertain to show by itself that it melted.

Beside its own melt it melted from 1320 K, and at 1200 K did not clearly melt in 40 ps. It was never seen to grow, so the melting point may be well below 1320 K, and below runs in which the slab stood. A complex crystal grows far more slowly than it melts, and a slab this thin can melt a little below the bulk. This is melting to a liquid of the same composition, and a real sample may first split into other compounds, which takes longer than any of these runs.

### Runs at fixed temperatures

Independent runs began from the crystal at rest. Each settled for 10 ps and was measured for 20 ps at zero pressure, and then ran for 20 ps in its mean cell with a weak thermostat, so that the vibrations are undisturbed. The temperatures were chosen from the runs above. The enthalpy is measured from the crystal at rest, and errors are from five blocks.

| T set (K) | T found (K) | Enthalpy (meV/atom) | V (Å³/atom) | a (Å) | b (Å) | c (Å) | α (°) | β (°) | γ (°) |
| --- | --- | --- | --- | --- | --- | --- | --- | --- | --- |
| 300 | 298 | 77.7 ± 0.9 | 14.702 ± 0.016 | 6.244 ± 0.005 | 6.484 ± 0.016 | 6.541 ± 0.015 | 89.19 ± 0.14 | 89.78 ± 0.18 | 88.16 ± 0.20 |
| 525 | 532 | 134.4 ± 0.7 | 14.605 ± 0.020 | 6.251 ± 0.015 | 6.513 ± 0.006 | 6.460 ± 0.010 | 89.27 ± 0.24 | 89.19 ± 0.15 | 88.95 ± 0.10 |
| 750 | 739 | 193.5 ± 1.7 | 14.687 ± 0.017 | 6.310 ± 0.007 | 6.521 ± 0.013 | 6.431 ± 0.009 | 88.74 ± 0.28 | 89.03 ± 0.22 | 88.91 ± 0.28 |
| 1000 | 980 | 265.8 ± 3.0 | 14.632 ± 0.032 | 6.234 ± 0.023 | 6.491 ± 0.011 | 6.524 ± 0.014 | 89.05 ± 0.33 | 92.34 ± 0.31 | 92.44 ± 0.18 |
| 1225 | 1241 | 350.8 ± 3.4 | 14.832 ± 0.038 | 6.245 ± 0.020 | 6.522 ± 0.021 | 6.564 ± 0.015 | 89.03 ± 0.36 | 89.06 ± 0.71 | 88.56 ± 0.32 |

A run that is still changing shows a drift. These are successive tenths of each measured stretch, as the enthalpy in meV per atom and V in Å³ per atom.

| Tenth | 300 K | 525 K | 750 K | 1000 K | 1225 K |
| --- | --- | --- | --- | --- | --- |
| 1 | 79.2, 14.766 | 132.6, 14.677 | 190.7, 14.691 | 263.4, 14.848 | 355.7, 15.071 |
| 2 | 78.1, 14.706 | 134.9, 14.670 | 187.5, 14.777 | 264.5, 14.650 | 334.9, 14.863 |
| 3 | 78.7, 14.705 | 132.1, 14.581 | 192.0, 14.774 | 274.7, 14.561 | 340.3, 14.842 |
| 4 | 81.6, 14.749 | 141.6, 14.565 | 203.1, 14.590 | 256.8, 14.644 | 356.9, 14.790 |
| 5 | 76.7, 14.724 | 136.6, 14.561 | 192.2, 14.665 | 262.1, 14.652 | 346.2, 14.957 |
| 6 | 79.2, 14.709 | 131.1, 14.607 | 192.4, 14.704 | 262.2, 14.652 | 345.1, 14.751 |
| 7 | 77.1, 14.737 | 135.3, 14.550 | 192.3, 14.646 | 261.0, 14.545 | 342.3, 14.783 |
| 8 | 76.2, 14.614 | 134.6, 14.585 | 203.0, 14.612 | 259.2, 14.629 | 358.7, 14.736 |
| 9 | 75.1, 14.625 | 131.0, 14.632 | 192.1, 14.685 | 267.6, 14.492 | 375.6, 14.829 |
| 10 | 74.6, 14.687 | 133.9, 14.618 | 189.6, 14.724 | 286.5, 14.650 | 352.3, 14.697 |

Straight lines were put through the runs at 300 and 525 K. They take the two coldest runs, and further ones for as long as the framework stands, no element diffuses and the relaxed frame stays within 3 meV per atom of the coldest's (below). A line's slope is Σ (T − T̄) y / Σ (T − T̄)², where T is the temperature found and Σ (T − T̄)² = 27378 K². With y = ln V, the volume's expansion is -0.780/27378 = -28 ± 7 × 10⁻⁶/K. The same for a, b and c gives 5 ± 11, 19 ± 11 and -53 ± 12 × 10⁻⁶/K. With y the enthalpy in meV, the heat capacity is 6637/27378 = 0.2424 meV/K per atom, or 2.81 ± 0.06 k. The errors are from the blocks' errors, or from the points' scatter about the line where that is larger. These are means over that range with classical nuclei, and a classical harmonic crystal has exactly 3 k. Here the frame from 525 K relaxes to 3.5 meV per atom below that from 300 K, so the slopes need not be those of the undisturbed crystal at 300 K.

### Whether it survives

The last frame of each run was relaxed at 0 K, cell and all. A crystal that only vibrated returns to its starting energy, one that gathered defects ends above it, and an end below it is a lower structure or distortion that this box can hold. The framework counts as standing if the order's mean over the atoms is over 0.2 and some element's is over 0.3.

| T (K) | O order | Co order | Cu order | Sr order | Mean order | Relaxed energy (meV/atom) | Relaxed V (Å³/atom) | Atoms off their sites |
| --- | --- | --- | --- | --- | --- | --- | --- | --- |
| 300 | 0.90 | 0.96 | 0.88 | 0.87 | 0.89 | -4.1 | 14.573 | 6 Cu, 6 Sr |
| 525 | 0.80 | 0.94 | 0.84 | 0.77 | 0.83 | -7.6 | 14.579 | 12 Cu, 12 Sr |
| 750 | 0.76 | 0.93 | 0.80 | 0.76 | 0.79 | -6.3 | 14.502 | 10 O, 12 Cu, 4 Sr |
| 1000 | 0.55 | 0.90 | 0.71 | 0.73 | 0.66 | -3.4 | 14.276 | 19 O, 2 Cu |
| 1225 | 0.66 | 0.89 | 0.68 | 0.70 | 0.70 | 3.3 | 14.377 | 18 O, 15 Cu, 7 Sr |

The framework stood for 50 ps at 300, 525, 750, 1000 and 1225 K. That from 525 K ended 7.6 meV per atom below the starting structure, with 24 atoms more than 0.7 Å from any starting site of their element, and 300, 750 and 1000 K gave a lower state too. That from 1225 K ended 3.3 meV per atom above the starting structure, with 40 atoms more than 0.7 Å from any starting site of their element. No element's own diffusion was resolved while the framework stood.

### Thermal motion

The atoms' paths were followed over the last 40 ps of each run.

The mean squared displacement of O, in Å²:

| Time (ps) | 300 K | 525 K | 750 K | 1000 K | 1225 K |
| --- | --- | --- | --- | --- | --- |
| 0.05 | 0.035 | 0.064 | 0.096 | 0.137 | 0.175 |
| 0.10 | 0.061 | 0.111 | 0.166 | 0.234 | 0.305 |
| 0.15 | 0.077 | 0.141 | 0.211 | 0.297 | 0.398 |
| 0.25 | 0.102 | 0.183 | 0.273 | 0.383 | 0.525 |
| 0.45 | 0.101 | 0.180 | 0.270 | 0.397 | 0.572 |
| 0.75 | 0.078 | 0.153 | 0.225 | 0.350 | 0.521 |
| 1.35 | 0.089 | 0.156 | 0.246 | 0.368 | 0.551 |
| 2.30 | 0.082 | 0.138 | 0.229 | 0.362 | 0.559 |
| 4.00 | 0.092 | 0.157 | 0.241 | 0.370 | 0.566 |
| 6.00 | 0.097 | 0.152 | 0.244 | 0.375 | 0.573 |
| 8.00 | 0.094 | 0.151 | 0.231 | 0.372 | 0.587 |
| 10.00 | 0.102 | 0.148 | 0.232 | 0.377 | 0.588 |
| 12.00 | 0.106 | 0.151 | 0.248 | 0.377 | 0.583 |
| 14.00 | 0.115 | 0.154 | 0.235 | 0.365 | 0.571 |
| 16.00 | 0.117 | 0.151 | 0.220 | 0.372 | 0.643 |

The mean squared displacement of Co, in Å²:

| Time (ps) | 300 K | 525 K | 750 K | 1000 K | 1225 K |
| --- | --- | --- | --- | --- | --- |
| 0.05 | 0.021 | 0.038 | 0.055 | 0.075 | 0.093 |
| 0.10 | 0.048 | 0.081 | 0.121 | 0.167 | 0.212 |
| 0.15 | 0.058 | 0.097 | 0.145 | 0.204 | 0.264 |
| 0.25 | 0.079 | 0.132 | 0.193 | 0.271 | 0.347 |
| 0.45 | 0.068 | 0.118 | 0.175 | 0.257 | 0.348 |
| 0.75 | 0.058 | 0.105 | 0.149 | 0.221 | 0.300 |
| 1.35 | 0.064 | 0.107 | 0.161 | 0.228 | 0.312 |
| 2.30 | 0.056 | 0.091 | 0.148 | 0.225 | 0.319 |
| 4.00 | 0.061 | 0.108 | 0.153 | 0.226 | 0.305 |
| 6.00 | 0.064 | 0.099 | 0.160 | 0.231 | 0.318 |
| 8.00 | 0.062 | 0.103 | 0.142 | 0.218 | 0.308 |
| 10.00 | 0.066 | 0.101 | 0.160 | 0.243 | 0.324 |
| 12.00 | 0.065 | 0.103 | 0.165 | 0.235 | 0.322 |
| 14.00 | 0.069 | 0.104 | 0.151 | 0.222 | 0.318 |
| 16.00 | 0.073 | 0.104 | 0.140 | 0.209 | 0.328 |

The mean squared displacement of Cu, in Å²:

| Time (ps) | 300 K | 525 K | 750 K | 1000 K | 1225 K |
| --- | --- | --- | --- | --- | --- |
| 0.05 | 0.024 | 0.043 | 0.062 | 0.083 | 0.102 |
| 0.10 | 0.071 | 0.125 | 0.182 | 0.245 | 0.307 |
| 0.15 | 0.103 | 0.183 | 0.273 | 0.374 | 0.479 |
| 0.25 | 0.102 | 0.184 | 0.291 | 0.424 | 0.590 |
| 0.45 | 0.100 | 0.174 | 0.269 | 0.407 | 0.586 |
| 0.75 | 0.080 | 0.147 | 0.227 | 0.366 | 0.551 |
| 1.35 | 0.090 | 0.159 | 0.253 | 0.381 | 0.583 |
| 2.30 | 0.086 | 0.140 | 0.233 | 0.379 | 0.605 |
| 4.00 | 0.097 | 0.156 | 0.242 | 0.386 | 0.606 |
| 6.00 | 0.103 | 0.152 | 0.243 | 0.380 | 0.604 |
| 8.00 | 0.107 | 0.154 | 0.233 | 0.384 | 0.638 |
| 10.00 | 0.118 | 0.147 | 0.237 | 0.379 | 0.613 |
| 12.00 | 0.125 | 0.160 | 0.241 | 0.383 | 0.606 |
| 14.00 | 0.139 | 0.157 | 0.230 | 0.404 | 0.621 |
| 16.00 | 0.156 | 0.158 | 0.243 | 0.390 | 0.687 |

The mean squared displacement of Sr, in Å²:

| Time (ps) | 300 K | 525 K | 750 K | 1000 K | 1225 K |
| --- | --- | --- | --- | --- | --- |
| 0.05 | 0.019 | 0.033 | 0.048 | 0.064 | 0.081 |
| 0.10 | 0.053 | 0.092 | 0.136 | 0.182 | 0.236 |
| 0.15 | 0.075 | 0.132 | 0.197 | 0.268 | 0.360 |
| 0.25 | 0.091 | 0.161 | 0.235 | 0.326 | 0.461 |
| 0.45 | 0.096 | 0.175 | 0.248 | 0.342 | 0.484 |
| 0.75 | 0.070 | 0.131 | 0.183 | 0.277 | 0.415 |
| 1.35 | 0.083 | 0.135 | 0.204 | 0.289 | 0.431 |
| 2.30 | 0.078 | 0.120 | 0.189 | 0.286 | 0.442 |
| 4.00 | 0.094 | 0.143 | 0.197 | 0.284 | 0.417 |
| 6.00 | 0.106 | 0.139 | 0.194 | 0.288 | 0.446 |
| 8.00 | 0.117 | 0.143 | 0.191 | 0.289 | 0.440 |
| 10.00 | 0.126 | 0.130 | 0.205 | 0.326 | 0.427 |
| 12.00 | 0.136 | 0.137 | 0.200 | 0.264 | 0.433 |
| 14.00 | 0.159 | 0.135 | 0.193 | 0.288 | 0.451 |
| 16.00 | 0.178 | 0.153 | 0.189 | 0.292 | 0.455 |

U is the variance of an atom's position along one direction, for the atoms that kept to one site, with their mean position over each picosecond within 1 Å of it, and B = 8π²U is the thermal factor that diffraction would measure. Their errors are from the scatter among copies of one site, and from how far the run was off its temperature, and are doubled, since the copies don't move independently. The counts and the furthest move compare an atom's mean position in the last picosecond with that in the first, so they leave out vibration and fast turning. D is a sixth of the slope of the mean squared displacement, between a tenth and four tenths of the run. It is resolved if it's over three times its error, from resampling the atoms, and ten atoms went beyond 2 Å, or if it's over twice its error and five went beyond 6 Å. The element then diffuses if two went beyond 6 Å, and otherwise D is an upper limit. Short of that, it changes place if any atom went beyond 2 Å, and strays if over a quarter of its atoms didn't keep to one site. Otherwise it vibrates, off its site if half its atoms ended over 0.5 Å from any.

| T (K) | Element | Atoms | Kept one site | Median from a site (Å) | U (Å²) | B (Å²) | Over 2 Å | Over 6 Å | Furthest (Å) | D (cm²/s) | Verdict |
| --- | --- | --- | --- | --- | --- | --- | --- | --- | --- | --- | --- |
| 300 | O | 96 | 96 | 0.13 | 0.0184 ± 0.0012 | 1.46 ± 0.09 | 0 | 0 | 0.6 | not resolved | vibrates |
| 300 | Co | 24 | 24 | 0.09 | 0.0117 ± 0.0009 | 0.92 ± 0.07 | 0 | 0 | 0.3 | not resolved | vibrates |
| 300 | Cu | 72 | 66 | 0.15 | 0.0162 ± 0.0006 | 1.28 ± 0.05 | 0 | 0 | 1.0 | not resolved | vibrates |
| 300 | Sr | 24 | 24 | 0.10 | 0.0237 ± 0.0067 | 1.87 ± 0.53 | 0 | 0 | 0.8 | not resolved | vibrates |
| 525 | O | 96 | 95 | 0.29 | 0.0255 ± 0.0008 | 2.02 ± 0.06 | 0 | 0 | 0.1 | not resolved | vibrates |
| 525 | Co | 24 | 24 | 0.18 | 0.0173 ± 0.0006 | 1.37 ± 0.05 | 0 | 0 | 0.1 | not resolved | vibrates |
| 525 | Cu | 72 | 72 | 0.20 | 0.0254 ± 0.0008 | 2.01 ± 0.06 | 0 | 0 | 0.1 | not resolved | vibrates |
| 525 | Sr | 24 | 24 | 0.48 | 0.0228 ± 0.0009 | 1.80 ± 0.07 | 0 | 0 | 0.1 | not resolved | vibrates |
| 750 | O | 96 | 91 | 0.30 | 0.0384 ± 0.0013 | 3.03 ± 0.10 | 0 | 0 | 0.7 | not resolved | vibrates |
| 750 | Co | 24 | 24 | 0.17 | 0.0259 ± 0.0011 | 2.04 ± 0.08 | 0 | 0 | 0.2 | not resolved | vibrates |
| 750 | Cu | 72 | 70 | 0.20 | 0.0404 ± 0.0015 | 3.19 ± 0.12 | 0 | 0 | 0.4 | not resolved | vibrates |
| 750 | Sr | 24 | 24 | 0.47 | 0.0334 ± 0.0013 | 2.64 ± 0.10 | 0 | 0 | 0.2 | not resolved | vibrates |
| 1000 | O | 96 | 63 | 0.57 | 0.0562 ± 0.0025 | 4.44 ± 0.19 | 0 | 0 | 1.2 | not resolved | strays |
| 1000 | Co | 24 | 24 | 0.23 | 0.0383 ± 0.0017 | 3.02 ± 0.13 | 0 | 0 | 0.3 | not resolved | vibrates |
| 1000 | Cu | 72 | 63 | 0.45 | 0.0619 ± 0.0028 | 4.89 ± 0.22 | 0 | 0 | 0.7 | not resolved | vibrates |
| 1000 | Sr | 24 | 24 | 0.50 | 0.0485 ± 0.0023 | 3.83 ± 0.18 | 0 | 0 | 0.4 | not resolved | vibrates off its site |
| 1225 | O | 96 | 72 | 0.33 | 0.0908 ± 0.0028 | 7.17 ± 0.22 | 0 | 0 | 1.6 | not resolved | vibrates |
| 1225 | Co | 24 | 24 | 0.21 | 0.0528 ± 0.0020 | 4.17 ± 0.16 | 0 | 0 | 0.4 | not resolved | vibrates |
| 1225 | Cu | 72 | 46 | 0.27 | 0.0895 ± 0.0037 | 7.07 ± 0.29 | 0 | 0 | 0.9 | not resolved | strays |
| 1225 | Sr | 24 | 23 | 0.49 | 0.0736 ± 0.0032 | 5.81 ± 0.26 | 0 | 0 | 0.5 | not resolved | vibrates |

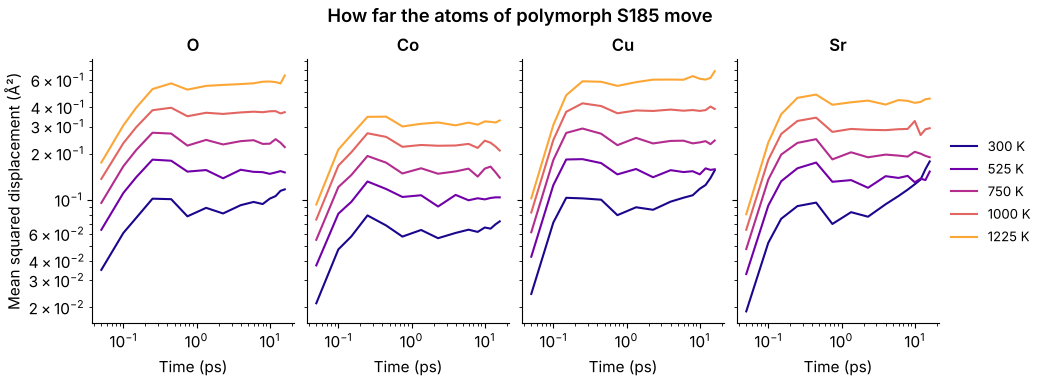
Each element's mean squared displacement against time in polymorph S185, with no defects put in. A level line is bounded motion, such as vibration or a group's turning, and one that keeps rising is hopping, diffusion or the sliding of layers or chains.

### Radial distributions

g(r) is the density of one element's atoms at a distance r from another's, over their mean density. It was gathered in the mean cell in steps of 0.05 Å, and is printed in steps of 0.1 Å from the first that isn't empty.

At 300 K:

| r (Å) | O–O | O–Co | O–Cu | O–Sr | Co–Co | Co–Cu | Co–Sr | Cu–Cu | Cu–Sr | Sr–Sr |
| --- | --- | --- | --- | --- | --- | --- | --- | --- | --- | --- |
| 1.65 | 0 | 0.02 | 0.01 | 0 | 0 | 0 | 0 | 0 | 0 | 0 |
| 1.75 | 0 | 4.52 | 2.82 | 0 | 0 | 0 | 0 | 0 | 0 | 0 |
| 1.85 | 0 | 14.83 | 10.43 | 0 | 0 | 0 | 0 | 0 | 0 | 0 |
| 1.95 | 0 | 8.93 | 2.12 | 0 | 0 | 0 | 0 | 0 | 0 | 0 |
| 2.05 | 0 | 1.55 | 0.08 | 0 | 0 | 0 | 0 | 0 | 0 | 0 |
| 2.15 | 0 | 0.04 | 0.04 | 0 | 0 | 0 | 0 | 0 | 0 | 0 |
| 2.25 | 0 | 0 | 0.08 | 0.08 | 0 | 0 | 0 | 0 | 0 | 0 |
| 2.35 | 0 | 0 | 0.15 | 2.03 | 0 | 0 | 0 | 0.10 | 0 | 0 |
| 2.45 | 0 | 0 | 0.20 | 7.25 | 0 | 0 | 0 | 0.61 | 0 | 0 |
| 2.55 | 0.01 | 0 | 0.26 | 7.24 | 0 | 0.01 | 0 | 1.69 | 0 | 0 |
| 2.65 | 0.17 | 0 | 0.21 | 3.44 | 0 | 0.05 | 0 | 2.06 | 0 | 0 |
| 2.75 | 0.79 | 0 | 0.23 | 1.14 | 0 | 0.47 | 0 | 1.71 | 0 | 0 |
| 2.85 | 1.59 | 0 | 0.16 | 0.43 | 0 | 1.97 | 0 | 1.57 | 0.01 | 0 |
| 2.95 | 1.82 | 0 | 0.27 | 0.26 | 0 | 3.66 | 0.03 | 1.61 | 0.02 | 0 |
| 3.05 | 1.92 | 0 | 0.50 | 0.25 | 0 | 5.16 | 0.45 | 1.83 | 0.14 | 0 |
| 3.15 | 2.24 | 0 | 0.87 | 0.31 | 0 | 4.65 | 3.30 | 2.05 | 0.53 | 0 |
| 3.25 | 1.83 | 0 | 1.25 | 0.37 | 0 | 2.80 | 6.39 | 1.53 | 1.43 | 0 |
| 3.35 | 1.13 | 0 | 1.55 | 0.34 | 0 | 1.33 | 5.04 | 1.03 | 2.99 | 0 |
| 3.45 | 0.78 | 0 | 1.69 | 0.35 | 0 | 0.63 | 3.06 | 0.76 | 4.58 | 0 |
| 3.55 | 1.09 | 0 | 1.58 | 0.39 | 0 | 0.47 | 3.09 | 0.59 | 5.09 | 0 |
| 3.65 | 2.04 | 0.01 | 1.42 | 0.50 | 0 | 0.41 | 4.13 | 0.51 | 4.64 | 0.01 |
| 3.75 | 1.41 | 0.07 | 1.17 | 0.63 | 0 | 0.28 | 3.92 | 0.38 | 3.50 | 0.01 |
| 3.85 | 0.81 | 0.16 | 1.25 | 0.82 | 0 | 0.34 | 3.01 | 0.36 | 2.52 | 0.18 |
| 3.95 | 0.80 | 0.25 | 1.36 | 0.97 | 0 | 0.64 | 1.37 | 0.41 | 1.97 | 0.84 |
| 4.05 | 0.85 | 0.34 | 1.34 | 0.81 | 0 | 0.97 | 0.45 | 0.50 | 1.47 | 1.17 |
| 4.15 | 0.94 | 0.43 | 1.21 | 0.66 | 0 | 1.13 | 0.06 | 0.72 | 1.02 | 0.73 |
| 4.25 | 1.01 | 0.77 | 1.17 | 0.61 | 0.01 | 1.10 | 0.01 | 0.78 | 0.71 | 0.51 |
| 4.35 | 0.95 | 1.16 | 1.20 | 0.63 | 0.06 | 0.97 | 0 | 0.80 | 0.44 | 1.00 |
| 4.45 | 0.99 | 1.81 | 1.17 | 0.68 | 0.25 | 0.93 | 0 | 0.66 | 0.19 | 1.50 |
| 4.55 | 1.07 | 2.73 | 1.14 | 0.83 | 0.73 | 0.73 | 0 | 0.67 | 0.07 | 1.58 |
| 4.65 | 1.17 | 3.64 | 1.11 | 1.00 | 1.43 | 0.47 | 0 | 0.79 | 0.04 | 0.66 |
| 4.75 | 1.19 | 3.85 | 1.05 | 1.17 | 1.90 | 0.29 | 0 | 1.01 | 0.06 | 0.31 |
| 4.85 | 1.10 | 3.20 | 0.90 | 1.43 | 1.87 | 0.36 | 0 | 1.31 | 0.08 | 0.39 |
| 4.95 | 0.94 | 2.09 | 0.66 | 1.71 | 1.22 | 0.76 | 0 | 1.35 | 0.10 | 0.68 |
| 5.05 | 0.73 | 1.23 | 0.55 | 1.90 | 1.00 | 1.37 | 0 | 1.20 | 0.16 | 1.09 |
| 5.15 | 0.59 | 0.76 | 0.58 | 1.80 | 0.54 | 2.13 | 0 | 1.01 | 0.19 | 1.14 |
| 5.25 | 0.55 | 0.52 | 0.59 | 1.54 | 0.64 | 2.38 | 0 | 0.91 | 0.27 | 0.85 |
| 5.35 | 0.55 | 0.37 | 0.63 | 1.26 | 1.08 | 2.10 | 0 | 0.84 | 0.32 | 0.86 |
| 5.45 | 0.56 | 0.26 | 0.70 | 0.87 | 1.83 | 1.67 | 0.03 | 0.77 | 0.50 | 0.92 |
| 5.55 | 0.62 | 0.18 | 0.85 | 0.50 | 1.73 | 1.21 | 0.08 | 0.71 | 0.65 | 1.04 |
| 5.65 | 0.74 | 0.20 | 0.94 | 0.28 | 2.25 | 0.83 | 0.26 | 0.78 | 0.85 | 1.19 |
| 5.75 | 0.92 | 0.27 | 1.09 | 0.26 | 2.42 | 0.60 | 0.63 | 0.97 | 1.03 | 1.07 |
| 5.85 | 1.01 | 0.41 | 1.25 | 0.34 | 1.79 | 0.43 | 1.08 | 1.01 | 1.12 | 1.14 |
| 5.95 | 1.08 | 0.63 | 1.35 | 0.48 | 1.41 | 0.36 | 1.36 | 1.00 | 1.22 | 1.19 |

At 525 K:

| r (Å) | O–O | O–Co | O–Cu | O–Sr | Co–Co | Co–Cu | Co–Sr | Cu–Cu | Cu–Sr | Sr–Sr |
| --- | --- | --- | --- | --- | --- | --- | --- | --- | --- | --- |
| 1.65 | 0 | 0.09 | 0.04 | 0 | 0 | 0 | 0 | 0 | 0 | 0 |
| 1.75 | 0 | 5.45 | 3.42 | 0 | 0 | 0 | 0 | 0 | 0 | 0 |
| 1.85 | 0 | 12.29 | 8.72 | 0 | 0 | 0 | 0 | 0 | 0 | 0 |
| 1.95 | 0 | 8.87 | 2.80 | 0 | 0 | 0 | 0 | 0 | 0 | 0 |
| 2.05 | 0 | 2.51 | 0.33 | 0 | 0 | 0 | 0 | 0 | 0 | 0 |
| 2.15 | 0 | 0.25 | 0.12 | 0.01 | 0 | 0 | 0 | 0 | 0 | 0 |
| 2.25 | 0 | 0.04 | 0.12 | 0.48 | 0 | 0 | 0 | 0.02 | 0 | 0 |
| 2.35 | 0 | 0 | 0.14 | 3.29 | 0 | 0 | 0 | 0.17 | 0 | 0 |
| 2.45 | 0 | 0 | 0.19 | 6.66 | 0 | 0 | 0 | 0.62 | 0 | 0 |
| 2.55 | 0.02 | 0 | 0.18 | 5.73 | 0 | 0.04 | 0 | 1.44 | 0 | 0 |
| 2.65 | 0.25 | 0 | 0.17 | 2.93 | 0 | 0.40 | 0 | 1.95 | 0 | 0 |
| 2.75 | 0.75 | 0 | 0.23 | 1.26 | 0 | 1.13 | 0 | 1.86 | 0 | 0 |
| 2.85 | 1.45 | 0 | 0.27 | 0.56 | 0 | 2.19 | 0 | 1.74 | 0.04 | 0 |
| 2.95 | 1.80 | 0 | 0.38 | 0.42 | 0 | 3.60 | 0.11 | 1.67 | 0.11 | 0 |
| 3.05 | 1.78 | 0 | 0.63 | 0.41 | 0 | 4.04 | 0.74 | 1.70 | 0.39 | 0 |
| 3.15 | 1.69 | 0 | 0.85 | 0.41 | 0 | 3.62 | 2.92 | 1.70 | 0.95 | 0 |
| 3.25 | 1.62 | 0 | 1.19 | 0.50 | 0 | 2.37 | 5.37 | 1.36 | 1.90 | 0 |
| 3.35 | 1.32 | 0 | 1.51 | 0.52 | 0 | 1.23 | 5.06 | 1.08 | 2.76 | 0 |
| 3.45 | 1.15 | 0.01 | 1.64 | 0.46 | 0 | 0.76 | 4.56 | 0.83 | 3.88 | 0 |
| 3.55 | 1.61 | 0.05 | 1.56 | 0.51 | 0 | 0.91 | 4.50 | 0.61 | 4.73 | 0 |
| 3.65 | 2.23 | 0.12 | 1.51 | 0.55 | 0 | 0.85 | 4.59 | 0.52 | 4.67 | 0 |
| 3.75 | 1.67 | 0.23 | 1.34 | 0.62 | 0 | 0.80 | 3.55 | 0.49 | 4.04 | 0 |
| 3.85 | 1.10 | 0.34 | 1.32 | 0.74 | 0 | 0.72 | 1.94 | 0.42 | 2.97 | 0 |
| 3.95 | 0.87 | 0.40 | 1.26 | 0.72 | 0 | 0.75 | 0.78 | 0.46 | 1.98 | 0.03 |
| 4.05 | 0.87 | 0.41 | 1.19 | 0.72 | 0 | 0.95 | 0.21 | 0.56 | 1.38 | 0.08 |
| 4.15 | 0.77 | 0.53 | 1.13 | 0.61 | 0 | 0.98 | 0.08 | 0.68 | 0.88 | 0.35 |
| 4.25 | 0.74 | 0.75 | 1.03 | 0.58 | 0.01 | 0.94 | 0.01 | 0.76 | 0.50 | 0.85 |
| 4.35 | 0.74 | 1.29 | 0.99 | 0.73 | 0.05 | 0.86 | 0 | 0.82 | 0.23 | 1.81 |
| 4.45 | 0.79 | 1.88 | 1.11 | 0.93 | 0.30 | 0.71 | 0 | 0.79 | 0.08 | 2.52 |
| 4.55 | 0.95 | 2.46 | 1.18 | 1.08 | 0.77 | 0.62 | 0 | 0.75 | 0.02 | 2.38 |
| 4.65 | 1.03 | 3.15 | 1.15 | 1.09 | 1.51 | 0.49 | 0 | 0.82 | 0.01 | 1.57 |
| 4.75 | 1.10 | 3.34 | 1.07 | 1.13 | 1.83 | 0.38 | 0 | 1.02 | 0 | 0.60 |
| 4.85 | 0.99 | 2.88 | 0.94 | 1.20 | 2.03 | 0.54 | 0 | 1.15 | 0 | 0.13 |
| 4.95 | 0.89 | 2.16 | 0.81 | 1.26 | 1.55 | 0.94 | 0 | 1.18 | 0 | 0.09 |
| 5.05 | 0.77 | 1.31 | 0.71 | 1.52 | 0.77 | 1.54 | 0 | 1.16 | 0.02 | 0.03 |
| 5.15 | 0.71 | 0.86 | 0.68 | 1.73 | 0.35 | 1.93 | 0 | 1.04 | 0.04 | 0.16 |
| 5.25 | 0.64 | 0.60 | 0.66 | 1.77 | 0.38 | 2.13 | 0.01 | 0.86 | 0.15 | 0.43 |
| 5.35 | 0.62 | 0.49 | 0.72 | 1.47 | 0.88 | 2.07 | 0.01 | 0.75 | 0.26 | 0.80 |
| 5.45 | 0.62 | 0.36 | 0.78 | 1.05 | 1.36 | 1.65 | 0.04 | 0.78 | 0.51 | 1.05 |
| 5.55 | 0.72 | 0.32 | 0.83 | 0.62 | 2.38 | 1.32 | 0.18 | 0.78 | 0.77 | 1.66 |
| 5.65 | 0.78 | 0.31 | 0.90 | 0.37 | 3.16 | 0.87 | 0.35 | 0.98 | 1.09 | 1.82 |
| 5.75 | 0.86 | 0.35 | 0.99 | 0.30 | 2.42 | 0.62 | 0.67 | 1.00 | 1.27 | 1.89 |
| 5.85 | 0.97 | 0.52 | 1.08 | 0.35 | 1.59 | 0.39 | 1.11 | 1.11 | 1.53 | 1.98 |
| 5.95 | 1.07 | 0.64 | 1.26 | 0.47 | 1.17 | 0.31 | 1.41 | 1.07 | 1.60 | 1.76 |

At 750 K:

| r (Å) | O–O | O–Co | O–Cu | O–Sr | Co–Co | Co–Cu | Co–Sr | Cu–Cu | Cu–Sr | Sr–Sr |
| --- | --- | --- | --- | --- | --- | --- | --- | --- | --- | --- |
| 1.65 | 0 | 0.31 | 0.14 | 0 | 0 | 0 | 0 | 0 | 0 | 0 |
| 1.75 | 0 | 5.32 | 3.69 | 0 | 0 | 0 | 0 | 0 | 0 | 0 |
| 1.85 | 0 | 11.02 | 7.36 | 0 | 0 | 0 | 0 | 0 | 0 | 0 |
| 1.95 | 0 | 8.62 | 3.42 | 0 | 0 | 0 | 0 | 0 | 0 | 0 |
| 2.05 | 0 | 3.27 | 0.71 | 0 | 0 | 0 | 0 | 0 | 0 | 0 |
| 2.15 | 0 | 0.65 | 0.21 | 0.04 | 0 | 0 | 0 | 0.01 | 0 | 0 |
| 2.25 | 0 | 0.14 | 0.12 | 0.89 | 0 | 0 | 0 | 0.03 | 0 | 0 |
| 2.35 | 0 | 0.02 | 0.14 | 3.46 | 0 | 0.02 | 0 | 0.25 | 0 | 0 |
| 2.45 | 0.01 | 0 | 0.14 | 5.50 | 0 | 0.03 | 0 | 0.69 | 0 | 0 |
| 2.55 | 0.06 | 0 | 0.17 | 4.90 | 0 | 0.25 | 0 | 1.27 | 0 | 0 |
| 2.65 | 0.29 | 0 | 0.23 | 3.23 | 0 | 0.67 | 0 | 1.78 | 0 | 0 |
| 2.75 | 0.86 | 0 | 0.28 | 1.65 | 0 | 1.38 | 0 | 1.74 | 0.01 | 0 |
| 2.85 | 1.35 | 0 | 0.38 | 0.91 | 0 | 2.21 | 0.04 | 1.78 | 0.06 | 0 |
| 2.95 | 1.56 | 0 | 0.48 | 0.66 | 0 | 3.30 | 0.33 | 1.64 | 0.21 | 0 |
| 3.05 | 1.63 | 0 | 0.67 | 0.55 | 0 | 3.42 | 1.05 | 1.66 | 0.55 | 0 |
| 3.15 | 1.68 | 0 | 0.88 | 0.44 | 0 | 3.29 | 2.59 | 1.75 | 1.09 | 0 |
| 3.25 | 1.58 | 0 | 1.10 | 0.48 | 0 | 2.51 | 4.45 | 1.46 | 2.12 | 0 |
| 3.35 | 1.37 | 0.02 | 1.26 | 0.47 | 0 | 1.48 | 5.11 | 1.13 | 2.88 | 0 |
| 3.45 | 1.32 | 0.02 | 1.44 | 0.50 | 0 | 1.01 | 4.90 | 0.91 | 3.72 | 0 |
| 3.55 | 1.74 | 0.06 | 1.51 | 0.47 | 0 | 0.87 | 4.28 | 0.68 | 4.19 | 0 |
| 3.65 | 2.13 | 0.13 | 1.47 | 0.54 | 0 | 0.93 | 4.13 | 0.53 | 4.46 | 0 |
| 3.75 | 1.76 | 0.19 | 1.38 | 0.54 | 0 | 0.84 | 3.37 | 0.49 | 3.65 | 0 |
| 3.85 | 1.23 | 0.32 | 1.36 | 0.63 | 0 | 0.76 | 2.33 | 0.46 | 2.81 | 0.04 |
| 3.95 | 0.94 | 0.48 | 1.30 | 0.69 | 0 | 0.72 | 1.09 | 0.44 | 2.23 | 0.04 |
| 4.05 | 0.84 | 0.49 | 1.26 | 0.65 | 0.01 | 0.87 | 0.50 | 0.55 | 1.42 | 0.27 |
| 4.15 | 0.82 | 0.72 | 1.14 | 0.70 | 0.01 | 0.86 | 0.17 | 0.59 | 0.96 | 0.56 |
| 4.25 | 0.68 | 0.94 | 1.08 | 0.70 | 0.06 | 0.84 | 0.03 | 0.70 | 0.55 | 1.18 |
| 4.35 | 0.75 | 1.39 | 1.07 | 0.79 | 0.23 | 0.81 | 0.01 | 0.73 | 0.35 | 1.48 |
| 4.45 | 0.79 | 1.87 | 1.06 | 0.96 | 0.39 | 0.73 | 0 | 0.83 | 0.20 | 2.17 |
| 4.55 | 0.87 | 2.30 | 1.07 | 1.08 | 0.87 | 0.66 | 0 | 0.86 | 0.08 | 1.81 |
| 4.65 | 0.92 | 2.74 | 1.06 | 1.13 | 1.55 | 0.55 | 0 | 0.92 | 0.03 | 1.41 |
| 4.75 | 1.00 | 2.90 | 1.00 | 1.22 | 1.56 | 0.61 | 0 | 0.97 | 0.02 | 0.86 |
| 4.85 | 1.01 | 2.61 | 0.95 | 1.20 | 1.63 | 0.79 | 0 | 1.08 | 0.02 | 0.48 |
| 4.95 | 0.92 | 2.10 | 0.88 | 1.39 | 1.28 | 1.04 | 0 | 1.12 | 0.02 | 0.11 |
| 5.05 | 0.78 | 1.54 | 0.79 | 1.47 | 1.03 | 1.42 | 0 | 1.02 | 0.05 | 0.12 |
| 5.15 | 0.70 | 1.01 | 0.72 | 1.58 | 0.59 | 1.69 | 0 | 1.01 | 0.08 | 0.18 |
| 5.25 | 0.67 | 0.69 | 0.73 | 1.51 | 0.59 | 1.82 | 0.01 | 0.91 | 0.20 | 0.53 |
| 5.35 | 0.65 | 0.64 | 0.73 | 1.33 | 0.86 | 1.75 | 0.08 | 0.90 | 0.31 | 0.64 |
| 5.45 | 0.64 | 0.49 | 0.76 | 1.01 | 1.51 | 1.59 | 0.15 | 0.85 | 0.50 | 1.11 |
| 5.55 | 0.70 | 0.38 | 0.84 | 0.75 | 2.03 | 1.31 | 0.29 | 0.85 | 0.73 | 1.51 |
| 5.65 | 0.78 | 0.37 | 0.95 | 0.51 | 2.31 | 1.04 | 0.48 | 0.96 | 0.95 | 1.71 |
| 5.75 | 0.89 | 0.39 | 1.04 | 0.40 | 2.24 | 0.73 | 0.72 | 1.04 | 1.19 | 1.75 |
| 5.85 | 0.97 | 0.52 | 1.08 | 0.44 | 1.93 | 0.56 | 1.10 | 1.06 | 1.46 | 1.80 |
| 5.95 | 1.17 | 0.64 | 1.20 | 0.48 | 1.69 | 0.41 | 1.30 | 1.07 | 1.63 | 1.76 |

At 1000 K:

| r (Å) | O–O | O–Co | O–Cu | O–Sr | Co–Co | Co–Cu | Co–Sr | Cu–Cu | Cu–Sr | Sr–Sr |
| --- | --- | --- | --- | --- | --- | --- | --- | --- | --- | --- |
| 1.65 | 0 | 0.54 | 0.35 | 0 | 0 | 0 | 0 | 0 | 0 | 0 |
| 1.75 | 0 | 5.40 | 3.58 | 0 | 0 | 0 | 0 | 0 | 0 | 0 |
| 1.85 | 0 | 9.65 | 6.28 | 0 | 0 | 0 | 0 | 0 | 0 | 0 |
| 1.95 | 0 | 8.00 | 3.51 | 0 | 0 | 0 | 0 | 0 | 0 | 0 |
| 2.05 | 0 | 3.57 | 1.31 | 0 | 0 | 0 | 0 | 0 | 0 | 0 |
| 2.15 | 0 | 1.20 | 0.47 | 0.20 | 0 | 0 | 0 | 0.02 | 0 | 0 |
| 2.25 | 0 | 0.32 | 0.25 | 1.37 | 0 | 0.01 | 0 | 0.09 | 0 | 0 |
| 2.35 | 0 | 0.10 | 0.20 | 3.16 | 0 | 0.03 | 0 | 0.35 | 0 | 0 |
| 2.45 | 0.04 | 0.07 | 0.21 | 4.68 | 0 | 0.12 | 0 | 0.83 | 0 | 0 |
| 2.55 | 0.16 | 0.01 | 0.17 | 4.38 | 0 | 0.37 | 0 | 1.30 | 0 | 0 |
| 2.65 | 0.39 | 0.01 | 0.22 | 3.30 | 0 | 0.75 | 0 | 1.74 | 0.01 | 0 |
| 2.75 | 0.79 | 0 | 0.29 | 1.95 | 0 | 1.39 | 0.01 | 1.86 | 0.10 | 0 |
| 2.85 | 1.25 | 0 | 0.38 | 1.22 | 0 | 2.25 | 0.21 | 1.83 | 0.19 | 0 |
| 2.95 | 1.59 | 0.01 | 0.51 | 0.82 | 0 | 2.65 | 0.48 | 1.74 | 0.46 | 0 |
| 3.05 | 1.74 | 0 | 0.75 | 0.68 | 0 | 3.30 | 1.51 | 1.72 | 0.74 | 0 |
| 3.15 | 1.67 | 0.01 | 0.88 | 0.49 | 0 | 3.03 | 3.24 | 1.56 | 1.33 | 0 |
| 3.25 | 1.56 | 0.01 | 1.06 | 0.45 | 0 | 2.56 | 3.92 | 1.43 | 1.99 | 0 |
| 3.35 | 1.48 | 0.02 | 1.15 | 0.43 | 0 | 1.91 | 5.03 | 1.09 | 2.73 | 0 |
| 3.45 | 1.42 | 0.04 | 1.36 | 0.50 | 0 | 1.32 | 4.57 | 0.86 | 3.39 | 0 |
| 3.55 | 1.69 | 0.07 | 1.41 | 0.47 | 0 | 1.04 | 4.13 | 0.76 | 3.63 | 0 |
| 3.65 | 1.93 | 0.15 | 1.39 | 0.58 | 0 | 1.00 | 3.51 | 0.61 | 3.74 | 0.01 |
| 3.75 | 1.60 | 0.26 | 1.43 | 0.55 | 0 | 0.92 | 2.84 | 0.55 | 3.39 | 0.02 |
| 3.85 | 1.21 | 0.39 | 1.32 | 0.65 | 0 | 0.87 | 2.22 | 0.49 | 2.93 | 0.08 |
| 3.95 | 0.97 | 0.51 | 1.27 | 0.65 | 0.02 | 0.77 | 1.28 | 0.47 | 2.20 | 0.30 |
| 4.05 | 0.83 | 0.71 | 1.19 | 0.65 | 0.01 | 0.68 | 0.75 | 0.48 | 1.55 | 0.48 |
| 4.15 | 0.77 | 0.88 | 1.17 | 0.69 | 0.07 | 0.64 | 0.40 | 0.51 | 1.18 | 1.02 |
| 4.25 | 0.75 | 1.11 | 1.11 | 0.70 | 0.13 | 0.68 | 0.14 | 0.57 | 0.74 | 1.47 |
| 4.35 | 0.77 | 1.52 | 1.12 | 0.81 | 0.29 | 0.67 | 0.07 | 0.60 | 0.44 | 1.46 |
| 4.45 | 0.82 | 1.75 | 1.15 | 0.93 | 0.48 | 0.65 | 0.01 | 0.73 | 0.28 | 1.62 |
| 4.55 | 0.84 | 2.16 | 1.07 | 1.03 | 0.72 | 0.67 | 0.01 | 0.78 | 0.15 | 1.55 |
| 4.65 | 0.95 | 2.37 | 1.07 | 1.13 | 1.11 | 0.74 | 0 | 0.92 | 0.09 | 1.17 |
| 4.75 | 0.96 | 2.42 | 0.98 | 1.21 | 1.28 | 0.75 | 0 | 0.98 | 0.07 | 0.72 |
| 4.85 | 0.96 | 2.31 | 0.95 | 1.26 | 1.47 | 0.99 | 0 | 1.08 | 0.08 | 0.45 |
| 4.95 | 0.94 | 1.93 | 0.87 | 1.37 | 1.41 | 1.11 | 0 | 1.09 | 0.11 | 0.41 |
| 5.05 | 0.81 | 1.56 | 0.80 | 1.45 | 1.32 | 1.35 | 0.01 | 1.07 | 0.16 | 0.30 |
| 5.15 | 0.73 | 1.20 | 0.74 | 1.39 | 1.21 | 1.56 | 0.02 | 1.07 | 0.22 | 0.47 |
| 5.25 | 0.68 | 0.91 | 0.75 | 1.36 | 1.01 | 1.63 | 0.02 | 1.01 | 0.29 | 0.64 |
| 5.35 | 0.68 | 0.73 | 0.74 | 1.21 | 1.12 | 1.54 | 0.09 | 0.98 | 0.41 | 0.80 |
| 5.45 | 0.70 | 0.58 | 0.79 | 1.05 | 1.62 | 1.53 | 0.20 | 0.96 | 0.61 | 1.09 |
| 5.55 | 0.71 | 0.52 | 0.85 | 0.87 | 1.63 | 1.24 | 0.27 | 0.96 | 0.79 | 1.30 |
| 5.65 | 0.82 | 0.47 | 0.90 | 0.69 | 1.74 | 1.05 | 0.54 | 0.97 | 1.00 | 1.44 |
| 5.75 | 0.92 | 0.53 | 1.02 | 0.58 | 2.03 | 0.83 | 0.77 | 0.99 | 1.16 | 1.56 |
| 5.85 | 1.07 | 0.56 | 1.09 | 0.52 | 2.01 | 0.67 | 1.03 | 1.07 | 1.23 | 1.77 |
| 5.95 | 1.20 | 0.62 | 1.15 | 0.57 | 2.18 | 0.51 | 1.39 | 1.11 | 1.51 | 1.92 |

At 1225 K:

| r (Å) | O–O | O–Co | O–Cu | O–Sr | Co–Co | Co–Cu | Co–Sr | Cu–Cu | Cu–Sr | Sr–Sr |
| --- | --- | --- | --- | --- | --- | --- | --- | --- | --- | --- |
| 1.55 | 0 | 0.02 | 0.01 | 0 | 0 | 0 | 0 | 0 | 0 | 0 |
| 1.65 | 0 | 0.74 | 0.39 | 0 | 0 | 0 | 0 | 0 | 0 | 0 |
| 1.75 | 0 | 5.42 | 3.68 | 0 | 0 | 0 | 0 | 0 | 0 | 0 |
| 1.85 | 0 | 9.66 | 6.04 | 0 | 0 | 0 | 0 | 0 | 0 | 0 |
| 1.95 | 0 | 7.52 | 3.51 | 0 | 0 | 0 | 0 | 0 | 0 | 0 |
| 2.05 | 0 | 3.76 | 1.42 | 0.01 | 0 | 0 | 0 | 0 | 0 | 0 |
| 2.15 | 0 | 1.35 | 0.57 | 0.34 | 0 | 0 | 0 | 0.01 | 0 | 0 |
| 2.25 | 0 | 0.47 | 0.28 | 1.51 | 0 | 0.02 | 0 | 0.19 | 0 | 0 |
| 2.35 | 0.02 | 0.15 | 0.26 | 3.05 | 0 | 0.04 | 0 | 0.60 | 0 | 0 |
| 2.45 | 0.06 | 0.05 | 0.16 | 4.26 | 0 | 0.19 | 0 | 0.95 | 0 | 0 |
| 2.55 | 0.17 | 0.02 | 0.18 | 4.14 | 0 | 0.47 | 0 | 1.48 | 0.01 | 0 |
| 2.65 | 0.46 | 0.01 | 0.25 | 2.99 | 0 | 0.87 | 0 | 1.65 | 0.02 | 0 |
| 2.75 | 0.84 | 0.01 | 0.30 | 2.02 | 0 | 1.40 | 0.05 | 1.74 | 0.08 | 0 |
| 2.85 | 1.20 | 0.01 | 0.38 | 1.43 | 0 | 1.94 | 0.19 | 1.70 | 0.26 | 0 |
| 2.95 | 1.54 | 0.01 | 0.53 | 0.91 | 0 | 2.60 | 0.69 | 1.67 | 0.56 | 0 |
| 3.05 | 1.72 | 0.01 | 0.69 | 0.74 | 0 | 2.94 | 1.65 | 1.58 | 0.87 | 0 |
| 3.15 | 1.73 | 0.01 | 0.84 | 0.61 | 0 | 2.99 | 2.83 | 1.44 | 1.43 | 0 |
| 3.25 | 1.51 | 0.02 | 1.05 | 0.54 | 0 | 2.51 | 4.06 | 1.31 | 2.03 | 0 |
| 3.35 | 1.47 | 0.01 | 1.17 | 0.50 | 0 | 2.07 | 4.40 | 1.13 | 2.61 | 0 |
| 3.45 | 1.49 | 0.04 | 1.26 | 0.56 | 0 | 1.68 | 4.29 | 0.86 | 3.13 | 0 |
| 3.55 | 1.70 | 0.09 | 1.32 | 0.52 | 0 | 1.25 | 3.97 | 0.73 | 3.48 | 0.01 |
| 3.65 | 1.69 | 0.13 | 1.41 | 0.62 | 0 | 0.97 | 3.66 | 0.64 | 3.50 | 0.04 |
| 3.75 | 1.53 | 0.23 | 1.38 | 0.58 | 0.01 | 0.85 | 2.99 | 0.51 | 3.11 | 0.11 |
| 3.85 | 1.10 | 0.34 | 1.33 | 0.58 | 0 | 0.71 | 2.21 | 0.53 | 2.75 | 0.18 |
| 3.95 | 0.92 | 0.53 | 1.29 | 0.64 | 0.05 | 0.72 | 1.56 | 0.52 | 2.20 | 0.39 |
| 4.05 | 0.88 | 0.62 | 1.24 | 0.67 | 0.03 | 0.70 | 0.94 | 0.56 | 1.70 | 0.73 |
| 4.15 | 0.82 | 0.81 | 1.18 | 0.68 | 0.05 | 0.66 | 0.54 | 0.56 | 1.21 | 0.91 |
| 4.25 | 0.85 | 1.24 | 1.15 | 0.74 | 0.16 | 0.73 | 0.26 | 0.66 | 0.83 | 1.22 |
| 4.35 | 0.84 | 1.46 | 1.15 | 0.90 | 0.34 | 0.63 | 0.08 | 0.66 | 0.55 | 1.60 |
| 4.45 | 0.92 | 1.72 | 1.14 | 0.88 | 0.50 | 0.66 | 0.03 | 0.79 | 0.42 | 1.32 |
| 4.55 | 0.94 | 2.10 | 1.12 | 0.97 | 0.69 | 0.70 | 0.03 | 0.85 | 0.30 | 1.21 |
| 4.65 | 0.90 | 2.26 | 1.06 | 1.02 | 1.10 | 0.81 | 0 | 0.93 | 0.17 | 1.09 |
| 4.75 | 0.90 | 2.33 | 1.02 | 1.17 | 1.01 | 0.94 | 0.01 | 0.92 | 0.15 | 0.75 |
| 4.85 | 0.89 | 2.20 | 0.90 | 1.26 | 1.39 | 0.89 | 0 | 1.00 | 0.15 | 0.61 |
| 4.95 | 0.88 | 1.97 | 0.87 | 1.36 | 1.29 | 1.11 | 0 | 1.00 | 0.14 | 0.58 |
| 5.05 | 0.84 | 1.66 | 0.78 | 1.41 | 1.13 | 1.25 | 0.01 | 1.06 | 0.15 | 0.36 |
| 5.15 | 0.75 | 1.33 | 0.73 | 1.43 | 1.17 | 1.42 | 0.04 | 1.03 | 0.21 | 0.61 |
| 5.25 | 0.71 | 0.96 | 0.77 | 1.37 | 1.16 | 1.46 | 0.05 | 1.00 | 0.36 | 0.69 |
| 5.35 | 0.73 | 0.80 | 0.75 | 1.21 | 1.18 | 1.44 | 0.11 | 0.96 | 0.43 | 0.86 |
| 5.45 | 0.74 | 0.64 | 0.82 | 1.09 | 1.49 | 1.45 | 0.16 | 0.97 | 0.64 | 0.89 |
| 5.55 | 0.79 | 0.53 | 0.84 | 0.89 | 1.54 | 1.29 | 0.38 | 0.99 | 0.81 | 1.19 |
| 5.65 | 0.84 | 0.51 | 0.94 | 0.63 | 2.09 | 1.13 | 0.56 | 1.01 | 0.95 | 1.45 |
| 5.75 | 0.93 | 0.49 | 1.01 | 0.62 | 2.14 | 0.91 | 0.74 | 0.98 | 1.14 | 1.48 |
| 5.85 | 1.03 | 0.55 | 1.08 | 0.58 | 2.24 | 0.75 | 1.00 | 1.07 | 1.32 | 1.78 |
| 5.95 | 1.17 | 0.66 | 1.10 | 0.57 | 2.18 | 0.63 | 1.22 | 1.11 | 1.38 | 1.91 |

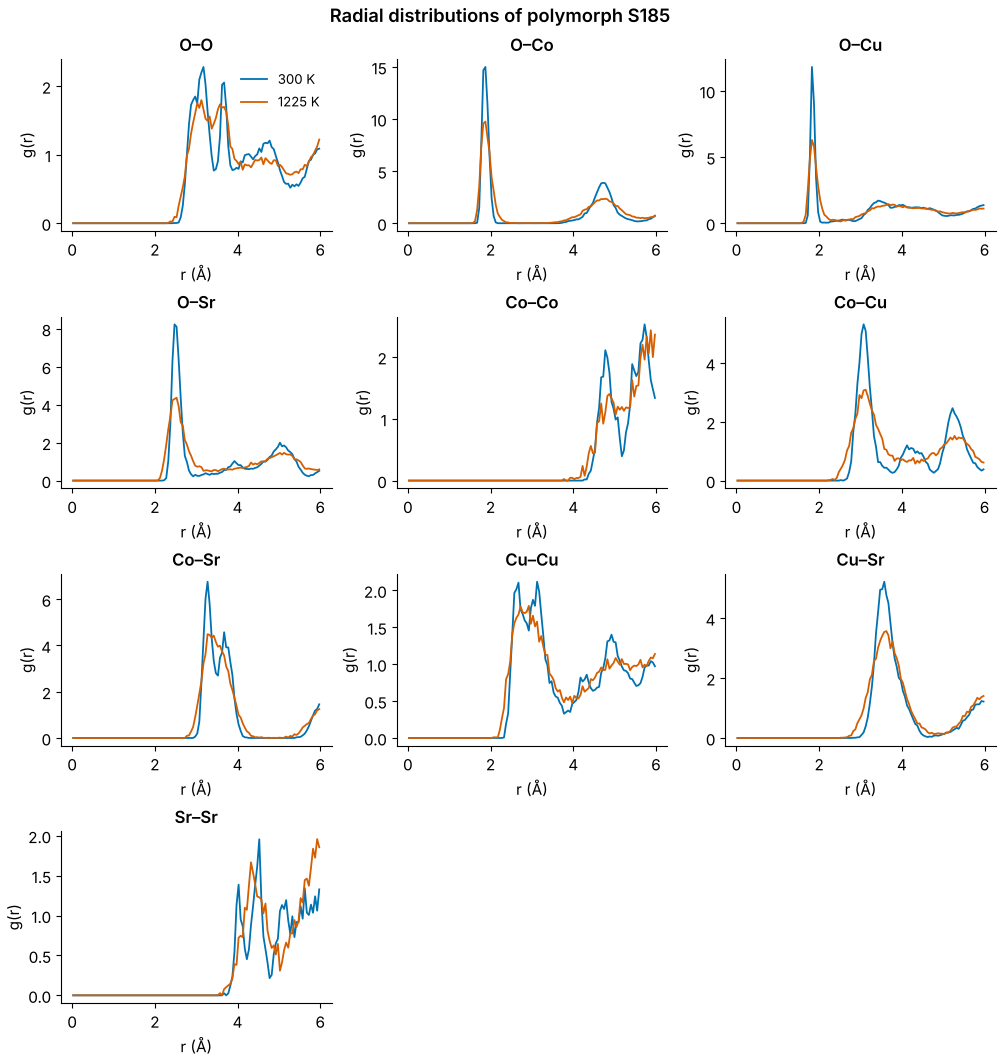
The radial distribution of each pair of elements in polymorph S185, at 300 and 1225 K.

The number of neighbours is the integral of 4πr²ρ g(r) out to the minimum after the first peak, on the finer steps. A peak under 0.8 doesn't count, and a pair is left out unless g(r), smoothed, then falls to under 1 and under 0.6 of the peak within the range gathered.

| T (K) | Pair | Peak (Å) | Height | Minimum (Å) | Of the second round the first | Of the first round the second |
| --- | --- | --- | --- | --- | --- | --- |
| 300 | O–O | 3.18 | 2.3 | 3.50 | 4.46 | 4.46 |
| 1225 | O–O | 3.12 | 1.8 | 5.30 | 17.11 | 17.11 |
| 300 | O–Co | 1.88 | 15.0 | 2.30 | 1.00 | 4.00 |
| 525 | O–Co | 1.83 | 12.9 | 2.45 | 1.00 | 4.00 |
| 750 | O–Co | 1.88 | 11.2 | 2.60 | 1.00 | 4.00 |
| 1000 | O–Co | 1.88 | 9.9 | 2.85 | 1.00 | 4.00 |
| 1225 | O–Co | 1.88 | 9.7 | 3.10 | 1.00 | 4.00 |
| 300 | O–Cu | 1.83 | 11.8 | 2.20 | 1.51 | 2.01 |
| 525 | O–Cu | 1.83 | 9.3 | 2.25 | 1.53 | 2.04 |
| 750 | O–Cu | 1.83 | 7.8 | 2.30 | 1.55 | 2.07 |
| 1000 | O–Cu | 1.83 | 6.5 | 2.55 | 1.68 | 2.24 |
| 1225 | O–Cu | 1.83 | 6.3 | 2.50 | 1.66 | 2.21 |
| 300 | O–Sr | 2.48 | 8.2 | 3.05 | 1.35 | 5.39 |
| 525 | O–Sr | 2.48 | 7.2 | 3.05 | 1.32 | 5.28 |
| 750 | O–Sr | 2.48 | 5.5 | 3.20 | 1.39 | 5.57 |
| 1000 | O–Sr | 2.48 | 4.8 | 3.30 | 1.46 | 5.83 |
| 1225 | O–Sr | 2.53 | 4.4 | 3.35 | 1.47 | 5.87 |
| 300 | Co–Co | 4.78 | 2.1 | 5.20 | 1.98 | 1.98 |
| 525 | Co–Co | 4.83 | 2.2 | 5.20 | 2.02 | 2.02 |
| 750 | Co–Co | 4.67 | 1.7 | 5.25 | 2.07 | 2.07 |
| 300 | Co–Cu | 3.08 | 5.3 | 3.80 | 6.08 | 2.03 |
| 525 | Co–Cu | 3.08 | 4.2 | 4.75 | 9.92 | 3.31 |
| 750 | Co–Cu | 2.98 | 3.5 | 4.70 | 9.72 | 3.24 |
| 1000 | Co–Cu | 3.08 | 3.5 | 4.50 | 8.86 | 2.95 |
| 1225 | Co–Cu | 3.12 | 3.1 | 4.45 | 8.55 | 2.85 |
| 525 | Co–Sr | 3.28 | 6.0 | 4.45 | 4.00 | 4.00 |
| 750 | Co–Sr | 3.33 | 5.2 | 4.50 | 4.00 | 4.00 |
| 1000 | Co–Sr | 3.38 | 5.1 | 4.70 | 4.00 | 4.00 |
| 1225 | Co–Sr | 3.28 | 4.5 | 4.90 | 4.00 | 4.00 |
| 525 | Cu–Cu | 2.73 | 2.0 | 3.90 | 4.81 | 4.81 |
| 750 | Cu–Cu | 2.68 | 1.9 | 3.90 | 4.83 | 4.83 |
| 1000 | Cu–Cu | 2.78 | 2.0 | 4.00 | 5.19 | 5.19 |
| 1225 | Cu–Cu | 2.93 | 1.8 | 3.90 | 4.83 | 4.83 |
| 300 | Cu–Sr | 3.58 | 5.2 | 4.70 | 4.01 | 12.03 |
| 525 | Cu–Sr | 3.58 | 4.9 | 4.85 | 4.00 | 12.00 |
| 750 | Cu–Sr | 3.68 | 4.5 | 4.85 | 4.00 | 12.00 |
| 1000 | Cu–Sr | 3.58 | 3.8 | 4.80 | 4.00 | 12.00 |
| 1225 | Cu–Sr | 3.62 | 3.6 | 4.95 | 4.03 | 12.10 |
| 300 | Sr–Sr | 4.03 | 1.4 | 4.25 | 0.49 | 0.49 |
| 525 | Sr–Sr | 4.48 | 2.6 | 5.05 | 2.00 | 2.00 |
| 750 | Sr–Sr | 4.42 | 2.4 | 5.05 | 2.00 | 2.00 |
| 1000 | Sr–Sr | 4.53 | 1.7 | 5.05 | 2.06 | 2.06 |
| 1225 | Sr–Sr | 4.33 | 1.7 | 5.05 | 2.02 | 2.02 |

### Vibrational spectra

Each element's spectrum is the power of the Fourier transform of its velocities, in overlapping windows of 4 ps, with the frequencies corrected for the time step. For comparison the 648 harmonic modes of the same box were found at 0 K by finite displacements, up to 22.2 THz, and none is imaginary beyond 0.3i THz. The difference between the two is from expansion and anharmonic motion.

The spectrum of O in 1/THz, smoothed by a Gaussian of σ = 0.30 THz, up to 25.2 THz and without the empty rows:

| THz | Harmonic | 300 K | 525 K | 750 K | 1000 K | 1225 K |
| --- | --- | --- | --- | --- | --- | --- |
| 0.25 | 0.002 | 0.001 | 0.001 | 0.001 | 0.002 | 0.003 |
| 0.75 | 0.008 | 0.008 | 0.010 | 0.010 | 0.011 | 0.014 |
| 1.25 | 0.024 | 0.023 | 0.023 | 0.025 | 0.025 | 0.029 |
| 1.75 | 0.029 | 0.030 | 0.031 | 0.033 | 0.033 | 0.036 |
| 2.25 | 0.027 | 0.030 | 0.031 | 0.033 | 0.033 | 0.036 |
| 2.75 | 0.028 | 0.030 | 0.032 | 0.031 | 0.033 | 0.036 |
| 3.25 | 0.028 | 0.028 | 0.032 | 0.033 | 0.034 | 0.037 |
| 3.75 | 0.025 | 0.027 | 0.032 | 0.036 | 0.036 | 0.038 |
| 4.25 | 0.022 | 0.030 | 0.040 | 0.042 | 0.040 | 0.041 |
| 4.75 | 0.029 | 0.037 | 0.046 | 0.043 | 0.041 | 0.044 |
| 5.25 | 0.038 | 0.036 | 0.036 | 0.040 | 0.044 | 0.047 |
| 5.75 | 0.042 | 0.038 | 0.039 | 0.046 | 0.048 | 0.049 |
| 6.25 | 0.041 | 0.046 | 0.054 | 0.053 | 0.048 | 0.049 |
| 6.75 | 0.033 | 0.043 | 0.051 | 0.044 | 0.045 | 0.046 |
| 7.25 | 0.051 | 0.037 | 0.033 | 0.035 | 0.043 | 0.044 |
| 7.75 | 0.051 | 0.038 | 0.031 | 0.036 | 0.042 | 0.043 |
| 8.25 | 0.043 | 0.035 | 0.038 | 0.040 | 0.044 | 0.046 |
| 8.75 | 0.012 | 0.034 | 0.043 | 0.046 | 0.048 | 0.049 |
| 9.25 | 0.030 | 0.040 | 0.048 | 0.049 | 0.049 | 0.048 |
| 9.75 | 0.041 | 0.034 | 0.048 | 0.047 | 0.047 | 0.049 |
| 10.25 | 0.004 | 0.033 | 0.042 | 0.043 | 0.047 | 0.050 |
| 10.75 | 0.004 | 0.039 | 0.036 | 0.045 | 0.047 | 0.050 |
| 11.25 | 0.050 | 0.041 | 0.042 | 0.046 | 0.048 | 0.052 |
| 11.75 | 0.075 | 0.057 | 0.048 | 0.044 | 0.051 | 0.054 |
| 12.25 | 0.069 | 0.065 | 0.042 | 0.045 | 0.054 | 0.056 |
| 12.75 | 0.108 | 0.070 | 0.042 | 0.051 | 0.059 | 0.059 |
| 13.25 | 0.111 | 0.066 | 0.054 | 0.060 | 0.064 | 0.062 |
| 13.75 | 0.059 | 0.062 | 0.065 | 0.070 | 0.069 | 0.065 |
| 14.25 | 0.035 | 0.066 | 0.074 | 0.075 | 0.071 | 0.066 |
| 14.75 | 0.048 | 0.071 | 0.076 | 0.074 | 0.072 | 0.064 |
| 15.25 | 0.069 | 0.076 | 0.074 | 0.071 | 0.073 | 0.065 |
| 15.75 | 0.096 | 0.066 | 0.073 | 0.069 | 0.071 | 0.065 |
| 16.25 | 0.044 | 0.057 | 0.070 | 0.066 | 0.067 | 0.065 |
| 16.75 | 0.033 | 0.051 | 0.066 | 0.061 | 0.064 | 0.064 |
| 17.25 | 0.016 | 0.053 | 0.055 | 0.055 | 0.064 | 0.060 |
| 17.75 | 0.028 | 0.065 | 0.050 | 0.059 | 0.063 | 0.058 |
| 18.25 | 0.095 | 0.065 | 0.061 | 0.066 | 0.057 | 0.052 |
| 18.75 | 0.096 | 0.072 | 0.075 | 0.069 | 0.048 | 0.042 |
| 19.25 | 0.101 | 0.088 | 0.080 | 0.063 | 0.037 | 0.032 |
| 19.75 | 0.061 | 0.080 | 0.072 | 0.043 | 0.025 | 0.023 |
| 20.25 | 0.055 | 0.054 | 0.042 | 0.024 | 0.017 | 0.017 |
| 20.75 | 0.054 | 0.028 | 0.018 | 0.014 | 0.012 | 0.013 |
| 21.25 | 0.016 | 0.018 | 0.010 | 0.010 | 0.009 | 0.010 |
| 21.75 | 0.025 | 0.008 | 0.006 | 0.007 | 0.007 | 0.008 |
| 22.25 | 0.041 | 0.004 | 0.004 | 0.005 | 0.006 | 0.006 |
| 22.75 | 0.005 | 0.003 | 0.003 | 0.004 | 0.005 | 0.005 |
| 23.25 | 0.000 | 0.002 | 0.003 | 0.003 | 0.004 | 0.004 |
| 23.75 | 0.000 | 0.001 | 0.002 | 0.003 | 0.004 | 0.004 |
| 24.25 | 0.000 | 0.001 | 0.002 | 0.003 | 0.003 | 0.004 |
| 24.75 | 0.000 | 0.001 | 0.002 | 0.002 | 0.003 | 0.003 |
| 25.25 | 0.000 | 0.001 | 0.001 | 0.002 | 0.003 | 0.003 |

The spectrum of Co in 1/THz, smoothed by a Gaussian of σ = 0.30 THz, up to 25.2 THz and without the empty rows:

| THz | Harmonic | 300 K | 525 K | 750 K | 1000 K | 1225 K |
| --- | --- | --- | --- | --- | --- | --- |
| 0.25 | 0.007 | 0.002 | 0.003 | 0.003 | 0.005 | 0.006 |
| 0.75 | 0.022 | 0.020 | 0.022 | 0.023 | 0.028 | 0.032 |
| 1.25 | 0.071 | 0.065 | 0.059 | 0.063 | 0.068 | 0.075 |
| 1.75 | 0.108 | 0.101 | 0.094 | 0.095 | 0.103 | 0.101 |
| 2.25 | 0.101 | 0.101 | 0.096 | 0.097 | 0.105 | 0.102 |
| 2.75 | 0.084 | 0.088 | 0.092 | 0.089 | 0.097 | 0.098 |
| 3.25 | 0.084 | 0.074 | 0.076 | 0.080 | 0.087 | 0.095 |
| 3.75 | 0.077 | 0.079 | 0.082 | 0.098 | 0.105 | 0.112 |
| 4.25 | 0.100 | 0.126 | 0.127 | 0.132 | 0.127 | 0.133 |
| 4.75 | 0.139 | 0.153 | 0.141 | 0.140 | 0.137 | 0.152 |
| 5.25 | 0.173 | 0.157 | 0.138 | 0.153 | 0.160 | 0.165 |
| 5.75 | 0.182 | 0.171 | 0.163 | 0.185 | 0.180 | 0.162 |
| 6.25 | 0.162 | 0.166 | 0.185 | 0.182 | 0.158 | 0.135 |
| 6.75 | 0.091 | 0.118 | 0.150 | 0.119 | 0.098 | 0.096 |
| 7.25 | 0.064 | 0.061 | 0.072 | 0.060 | 0.056 | 0.061 |
| 7.75 | 0.035 | 0.029 | 0.036 | 0.038 | 0.038 | 0.042 |
| 8.25 | 0.036 | 0.016 | 0.027 | 0.028 | 0.029 | 0.034 |
| 8.75 | 0.010 | 0.014 | 0.021 | 0.023 | 0.025 | 0.028 |
| 9.25 | 0.004 | 0.018 | 0.021 | 0.021 | 0.023 | 0.024 |
| 9.75 | 0.006 | 0.017 | 0.022 | 0.020 | 0.021 | 0.023 |
| 10.25 | 0.001 | 0.020 | 0.020 | 0.020 | 0.020 | 0.022 |
| 10.75 | 0.003 | 0.024 | 0.017 | 0.020 | 0.019 | 0.021 |
| 11.25 | 0.035 | 0.024 | 0.020 | 0.020 | 0.019 | 0.020 |
| 11.75 | 0.050 | 0.029 | 0.022 | 0.018 | 0.019 | 0.019 |
| 12.25 | 0.030 | 0.029 | 0.017 | 0.016 | 0.019 | 0.019 |
| 12.75 | 0.030 | 0.025 | 0.014 | 0.016 | 0.020 | 0.019 |
| 13.25 | 0.032 | 0.021 | 0.015 | 0.018 | 0.021 | 0.018 |
| 13.75 | 0.035 | 0.020 | 0.017 | 0.020 | 0.021 | 0.018 |
| 14.25 | 0.024 | 0.023 | 0.020 | 0.020 | 0.020 | 0.018 |
| 14.75 | 0.026 | 0.023 | 0.022 | 0.019 | 0.019 | 0.016 |
| 15.25 | 0.019 | 0.022 | 0.020 | 0.019 | 0.019 | 0.015 |
| 15.75 | 0.030 | 0.018 | 0.019 | 0.018 | 0.019 | 0.014 |
| 16.25 | 0.013 | 0.014 | 0.019 | 0.017 | 0.017 | 0.014 |
| 16.75 | 0.005 | 0.013 | 0.020 | 0.016 | 0.015 | 0.013 |
| 17.25 | 0.002 | 0.014 | 0.017 | 0.013 | 0.013 | 0.012 |
| 17.75 | 0.006 | 0.016 | 0.012 | 0.012 | 0.012 | 0.010 |
| 18.25 | 0.020 | 0.014 | 0.012 | 0.012 | 0.010 | 0.009 |
| 18.75 | 0.019 | 0.014 | 0.014 | 0.012 | 0.009 | 0.007 |
| 19.25 | 0.021 | 0.018 | 0.015 | 0.011 | 0.006 | 0.006 |
| 19.75 | 0.012 | 0.015 | 0.014 | 0.008 | 0.005 | 0.005 |
| 20.25 | 0.008 | 0.011 | 0.009 | 0.005 | 0.004 | 0.004 |
| 20.75 | 0.005 | 0.007 | 0.005 | 0.003 | 0.003 | 0.003 |
| 21.25 | 0.001 | 0.003 | 0.002 | 0.002 | 0.002 | 0.002 |
| 21.75 | 0.004 | 0.002 | 0.002 | 0.002 | 0.002 | 0.002 |
| 22.25 | 0.006 | 0.001 | 0.001 | 0.001 | 0.001 | 0.002 |
| 22.75 | 0.001 | 0.001 | 0.001 | 0.001 | 0.001 | 0.001 |
| 23.25 | 0.000 | 0.001 | 0.001 | 0.001 | 0.001 | 0.001 |
| 23.75 | 0.000 | 0.000 | 0.001 | 0.001 | 0.001 | 0.001 |
| 24.25 | 0.000 | 0.000 | 0.000 | 0.001 | 0.001 | 0.001 |
| 24.75 | 0.000 | 0.000 | 0.000 | 0.001 | 0.001 | 0.001 |
| 25.25 | 0.000 | 0.000 | 0.000 | 0.001 | 0.001 | 0.001 |

The spectrum of Cu in 1/THz, smoothed by a Gaussian of σ = 0.30 THz, up to 25.2 THz and without the empty rows:

| THz | Harmonic | 300 K | 525 K | 750 K | 1000 K | 1225 K |
| --- | --- | --- | --- | --- | --- | --- |
| 0.25 | 0.007 | 0.002 | 0.004 | 0.005 | 0.009 | 0.012 |
| 0.75 | 0.024 | 0.024 | 0.027 | 0.034 | 0.046 | 0.056 |
| 1.25 | 0.083 | 0.079 | 0.077 | 0.096 | 0.111 | 0.127 |
| 1.75 | 0.126 | 0.133 | 0.135 | 0.158 | 0.173 | 0.191 |
| 2.25 | 0.162 | 0.196 | 0.213 | 0.236 | 0.238 | 0.248 |
| 2.75 | 0.270 | 0.305 | 0.325 | 0.308 | 0.294 | 0.281 |
| 3.25 | 0.322 | 0.319 | 0.314 | 0.292 | 0.280 | 0.261 |
| 3.75 | 0.263 | 0.249 | 0.238 | 0.221 | 0.211 | 0.195 |
| 4.25 | 0.161 | 0.164 | 0.152 | 0.138 | 0.135 | 0.126 |
| 4.75 | 0.106 | 0.102 | 0.097 | 0.084 | 0.078 | 0.081 |
| 5.25 | 0.086 | 0.061 | 0.057 | 0.054 | 0.054 | 0.058 |
| 5.75 | 0.064 | 0.046 | 0.042 | 0.048 | 0.048 | 0.047 |
| 6.25 | 0.044 | 0.044 | 0.045 | 0.046 | 0.040 | 0.039 |
| 6.75 | 0.028 | 0.030 | 0.038 | 0.033 | 0.029 | 0.029 |
| 7.25 | 0.016 | 0.016 | 0.020 | 0.019 | 0.019 | 0.019 |
| 7.75 | 0.007 | 0.009 | 0.011 | 0.013 | 0.013 | 0.014 |
| 8.25 | 0.006 | 0.005 | 0.009 | 0.009 | 0.009 | 0.011 |
| 8.75 | 0.002 | 0.004 | 0.007 | 0.007 | 0.008 | 0.009 |
| 9.25 | 0.001 | 0.004 | 0.005 | 0.006 | 0.007 | 0.008 |
| 9.75 | 0.002 | 0.003 | 0.004 | 0.006 | 0.007 | 0.007 |
| 10.25 | 0.000 | 0.003 | 0.004 | 0.005 | 0.006 | 0.007 |
| 10.75 | 0.000 | 0.004 | 0.004 | 0.006 | 0.006 | 0.007 |
| 11.25 | 0.004 | 0.005 | 0.005 | 0.005 | 0.006 | 0.007 |
| 11.75 | 0.007 | 0.006 | 0.005 | 0.005 | 0.006 | 0.007 |
| 12.25 | 0.006 | 0.007 | 0.004 | 0.004 | 0.006 | 0.007 |
| 12.75 | 0.009 | 0.007 | 0.003 | 0.005 | 0.007 | 0.007 |
| 13.25 | 0.010 | 0.006 | 0.004 | 0.006 | 0.008 | 0.008 |
| 13.75 | 0.011 | 0.007 | 0.006 | 0.007 | 0.009 | 0.008 |
| 14.25 | 0.009 | 0.010 | 0.008 | 0.010 | 0.010 | 0.009 |
| 14.75 | 0.013 | 0.013 | 0.011 | 0.012 | 0.011 | 0.010 |
| 15.25 | 0.018 | 0.015 | 0.013 | 0.013 | 0.012 | 0.010 |
| 15.75 | 0.020 | 0.015 | 0.015 | 0.014 | 0.012 | 0.010 |
| 16.25 | 0.007 | 0.014 | 0.015 | 0.013 | 0.011 | 0.010 |
| 16.75 | 0.007 | 0.010 | 0.012 | 0.010 | 0.011 | 0.010 |
| 17.25 | 0.005 | 0.008 | 0.008 | 0.009 | 0.011 | 0.010 |
| 17.75 | 0.002 | 0.008 | 0.006 | 0.009 | 0.011 | 0.010 |
| 18.25 | 0.009 | 0.009 | 0.007 | 0.010 | 0.010 | 0.009 |
| 18.75 | 0.011 | 0.010 | 0.010 | 0.011 | 0.009 | 0.008 |
| 19.25 | 0.017 | 0.013 | 0.012 | 0.011 | 0.007 | 0.006 |
| 19.75 | 0.011 | 0.014 | 0.012 | 0.007 | 0.005 | 0.004 |
| 20.25 | 0.011 | 0.009 | 0.007 | 0.004 | 0.003 | 0.003 |
| 20.75 | 0.010 | 0.004 | 0.003 | 0.002 | 0.002 | 0.002 |
| 21.25 | 0.003 | 0.002 | 0.001 | 0.001 | 0.001 | 0.002 |
| 21.75 | 0.004 | 0.001 | 0.001 | 0.001 | 0.001 | 0.001 |
| 22.25 | 0.006 | 0.001 | 0.001 | 0.001 | 0.001 | 0.001 |
| 22.75 | 0.001 | 0.000 | 0.001 | 0.001 | 0.001 | 0.001 |
| 23.25 | 0.000 | 0.000 | 0.000 | 0.001 | 0.001 | 0.001 |
| 23.75 | 0.000 | 0.000 | 0.000 | 0.000 | 0.001 | 0.001 |
| 24.25 | 0.000 | 0.000 | 0.000 | 0.000 | 0.000 | 0.001 |

The spectrum of Sr in 1/THz, smoothed by a Gaussian of σ = 0.30 THz, up to 25.2 THz and without the empty rows:

| THz | Harmonic | 300 K | 525 K | 750 K | 1000 K | 1225 K |
| --- | --- | --- | --- | --- | --- | --- |
| 0.25 | 0.011 | 0.004 | 0.007 | 0.007 | 0.010 | 0.013 |
| 0.75 | 0.043 | 0.046 | 0.054 | 0.050 | 0.060 | 0.067 |
| 1.25 | 0.128 | 0.137 | 0.139 | 0.130 | 0.140 | 0.155 |
| 1.75 | 0.169 | 0.173 | 0.169 | 0.163 | 0.183 | 0.205 |
| 2.25 | 0.148 | 0.177 | 0.162 | 0.171 | 0.196 | 0.218 |
| 2.75 | 0.148 | 0.194 | 0.197 | 0.214 | 0.229 | 0.236 |
| 3.25 | 0.227 | 0.242 | 0.248 | 0.274 | 0.259 | 0.245 |
| 3.75 | 0.291 | 0.265 | 0.251 | 0.258 | 0.228 | 0.218 |
| 4.25 | 0.207 | 0.206 | 0.186 | 0.189 | 0.170 | 0.158 |
| 4.75 | 0.132 | 0.133 | 0.142 | 0.129 | 0.118 | 0.110 |
| 5.25 | 0.124 | 0.104 | 0.100 | 0.092 | 0.095 | 0.089 |
| 5.75 | 0.101 | 0.081 | 0.074 | 0.081 | 0.089 | 0.075 |
| 6.25 | 0.088 | 0.079 | 0.083 | 0.078 | 0.071 | 0.059 |
| 6.75 | 0.062 | 0.062 | 0.073 | 0.053 | 0.043 | 0.040 |
| 7.25 | 0.049 | 0.032 | 0.035 | 0.028 | 0.025 | 0.025 |
| 7.75 | 0.020 | 0.016 | 0.015 | 0.016 | 0.016 | 0.016 |
| 8.25 | 0.014 | 0.010 | 0.011 | 0.011 | 0.012 | 0.012 |
| 8.75 | 0.004 | 0.007 | 0.009 | 0.010 | 0.010 | 0.010 |
| 9.25 | 0.004 | 0.006 | 0.009 | 0.009 | 0.008 | 0.008 |
| 9.75 | 0.005 | 0.005 | 0.008 | 0.007 | 0.006 | 0.007 |
| 10.25 | 0.001 | 0.003 | 0.006 | 0.005 | 0.005 | 0.005 |
| 10.75 | 0.000 | 0.003 | 0.004 | 0.004 | 0.004 | 0.004 |
| 11.25 | 0.001 | 0.002 | 0.003 | 0.003 | 0.003 | 0.003 |
| 11.75 | 0.002 | 0.002 | 0.003 | 0.003 | 0.003 | 0.003 |
| 12.25 | 0.003 | 0.002 | 0.002 | 0.002 | 0.002 | 0.002 |
| 12.75 | 0.002 | 0.002 | 0.002 | 0.002 | 0.002 | 0.002 |
| 13.25 | 0.002 | 0.001 | 0.001 | 0.001 | 0.002 | 0.002 |
| 13.75 | 0.001 | 0.001 | 0.001 | 0.001 | 0.001 | 0.001 |
| 14.25 | 0.000 | 0.001 | 0.001 | 0.001 | 0.001 | 0.001 |
| 14.75 | 0.001 | 0.001 | 0.001 | 0.001 | 0.001 | 0.001 |
| 15.25 | 0.000 | 0.001 | 0.001 | 0.001 | 0.001 | 0.001 |
| 15.75 | 0.001 | 0.001 | 0.001 | 0.001 | 0.001 | 0.001 |
| 16.25 | 0.000 | 0.000 | 0.001 | 0.001 | 0.001 | 0.001 |
| 16.75 | 0.000 | 0.000 | 0.001 | 0.001 | 0.001 | 0.001 |
| 17.25 | 0.000 | 0.000 | 0.000 | 0.000 | 0.001 | 0.001 |

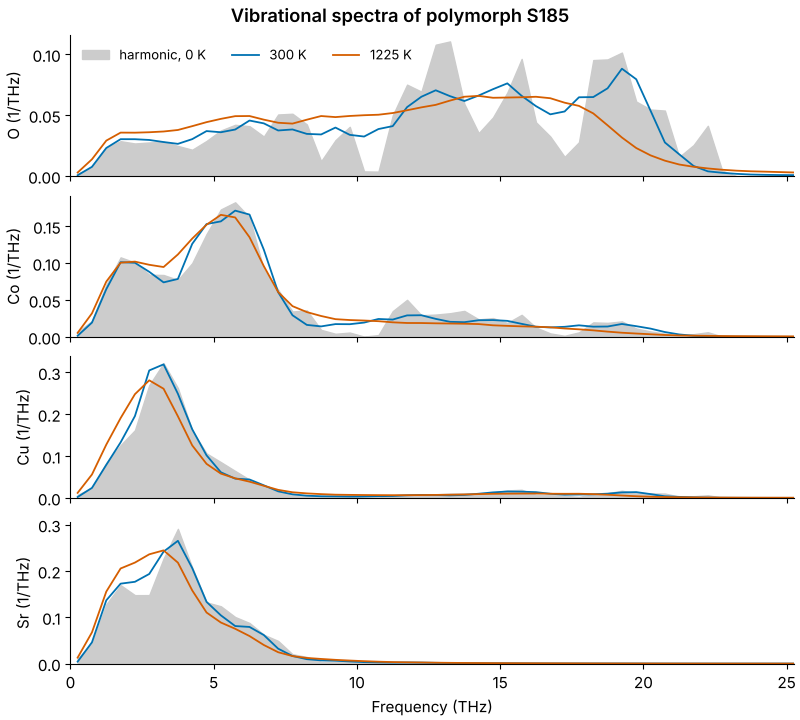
Each element's vibrational spectrum in polymorph S185, from its velocities at 300 and 1225 K, over the harmonic spectrum of the same box at 0 K (grey). Each curve has an area of 1.

Each element's mean frequency is the first moment of its spectrum before smoothing, from 0.2 THz to a quarter above the highest harmonic mode. Broad tails count in it, so it can rise while the peaks fall. The table has it in THz, with the error from the scatter between parts of the run, and its change from the harmonic one.

| Element | Harmonic | 300 K | 525 K | 750 K | 1000 K | 1225 K |
| --- | --- | --- | --- | --- | --- | --- |
| O | 13.06 | 12.71 ± 0.14 (−2.7%) | 12.36 ± 0.11 (−5.3%) | 12.06 ± 0.03 (−7.6%) | 11.78 ± 0.03 (−9.8%) | 11.51 ± 0.07 (−11.8%) |
| Co | 6.84 | 6.87 ± 0.10 (+0.4%) | 6.79 ± 0.09 (−0.7%) | 6.57 ± 0.03 (−4.0%) | 6.43 ± 0.06 (−6.0%) | 6.26 ± 0.05 (−8.5%) |
| Cu | 4.88 | 4.74 ± 0.07 (−2.9%) | 4.60 ± 0.07 (−5.8%) | 4.54 ± 0.02 (−7.0%) | 4.47 ± 0.04 (−8.4%) | 4.36 ± 0.04 (−10.7%) |
| Sr | 3.86 | 3.77 ± 0.04 (−2.4%) | 3.82 ± 0.03 (−1.0%) | 3.78 ± 0.03 (−2.0%) | 3.69 ± 0.03 (−4.4%) | 3.57 ± 0.02 (−7.5%) |

## Ion migration in SrCoCu3O4, polymorph S185

Barriers to a vacancy's hops by the climbing-image nudged elastic band, and its diffusion by molecular dynamics, in a learned interatomic potential that is given the cell's charge. It asks whether any ion moves easily enough to conduct. Only single vacancies are followed. Interstitials, the cost of making a vacancy, its trapping by dopants, grain boundaries and electronic conduction are left out, and the nuclei are classical. Runs with vacancies were made only for Cu, which needn't be the most mobile ion. No barrier was checked in DFT.

### The cell

The hops below are between the numbered atoms of the cell as the potential relaxed it.

Relaxed again in the learned potential, the cell has 18 atoms, with a = 6.251, b = 6.481 and c = 6.522 Å, α = 89.0°, β = 89.8° and γ = 88.2°. Its volume is 14.669 Å³ per atom, 2.1% more than in r²SCAN+rVV10. This is the smallest cell with its shortest edges, and all directions below refer to it.

(This table is printed above, under “Molecular dynamics of SrCoCu3O4, polymorph S185”.)

### Hops of a Cu vacancy

Taking out one Cu ion leaves a cell of charge -1, by the nominal charges, and that was given to the potential. The box was 2×2×2 cells, with 144 sites and a width of 12.5 Å. All energies are differences at one charge. In P1 the cell's 6 Cu sites are of 6 kinds, with 77 distinct hops of up to 6.5 Å. The shortest, and any others needed to join the sites, were calculated, 17 in all. A longer hop, or a way through another element's sites, can be easier, so the barriers below are upper bounds in that respect.

For each hop both ends were relaxed, and a band of seven images between them was relaxed with its highest image climbing to the saddle, until no nudged force was over 0.03 eV/Å. Each band follows, with the moving ion's fractional coordinates. Energies are measured from the lowest point of all the bands, which is the vacancy's lowest form and can lie between two sites. A band can settle on a ridge or fail to converge, so those that failed, and those within 0.25 eV of the highest crossing, were tried twice more from other starts. The lowest is kept.

Hop 1 takes the ion from the site of atom 16 in cell [0 0 0] to that of atom 12. At the highest image its neighbours are O at 1.91, O at 2.01, O at 2.24, Cu at 2.54, Cu at 2.81, Co at 3.10 Å.

| Path (Å) | x | y | z | Energy (eV) |
| --- | --- | --- | --- | --- |
| 0.00 | 0.235 | 0.118 | 0.789 | 0.004 |
| 0.75 | 0.258 | 0.127 | 0.767 | 0.060 |
| 1.49 | 0.271 | 0.132 | 0.749 | 0.137 |
| 2.23 | 0.288 | 0.150 | 0.699 | 0.331 |
| 2.98 | 0.308 | 0.180 | 0.615 | 0.690 |
| 3.96 | 0.369 | 0.117 | 0.507 | 0.218 |
| 4.95 | 0.413 | 0.090 | 0.450 | 0.068 |
| 5.95 | 0.402 | 0.086 | 0.454 | 0.241 |
| 6.95 | 0.400 | 0.084 | 0.454 | 0.215 |

Hop 2 takes the ion from the site of atom 14 in cell [0 0 0] to that of atom 12. At the highest image its neighbours are O at 1.89, O at 2.26, O at 2.35, Cu at 2.50, Cu at 2.62, O at 3.07 Å. The tries that converged had saddles at 0.902, 0.903 and 0.903 eV.

| Path (Å) | x | y | z | Energy (eV) |
| --- | --- | --- | --- | --- |
| 0.00 | 0.578 | 0.424 | 0.475 | 0.005 |
| 0.49 | 0.564 | 0.402 | 0.488 | 0.036 |
| 0.97 | 0.545 | 0.360 | 0.507 | 0.195 |
| 1.44 | 0.527 | 0.300 | 0.523 | 0.588 |
| 1.91 | 0.506 | 0.237 | 0.519 | 0.902 |
| 2.37 | 0.477 | 0.184 | 0.491 | 0.653 |
| 2.84 | 0.447 | 0.138 | 0.462 | 0.366 |
| 3.30 | 0.426 | 0.105 | 0.450 | 0.251 |
| 3.76 | 0.413 | 0.085 | 0.445 | 0.228 |

Hop 3 takes the ion from the site of atom 12 in cell [0 1 0] to that of atom 11. At the highest image its neighbours are O at 1.93, O at 1.96, O at 2.26, Cu at 2.75, Cu at 2.79, Cu at 3.00 Å. The tries that converged had saddles at 0.424 and 0.423 eV.

| Path (Å) | x | y | z | Energy (eV) |
| --- | --- | --- | --- | --- |
| 0.00 | 0.413 | 1.060 | 0.426 | 0.400 |
| 0.85 | 0.439 | 1.017 | 0.377 | 0.423 |
| 1.34 | 0.459 | 0.955 | 0.353 | 0.323 |
| 1.82 | 0.456 | 0.893 | 0.348 | 0.203 |
| 2.30 | 0.440 | 0.857 | 0.342 | 0.147 |
| 2.80 | 0.416 | 0.835 | 0.316 | 0.227 |
| 3.30 | 0.392 | 0.811 | 0.255 | 0.247 |
| 3.81 | 0.377 | 0.792 | 0.202 | 0.046 |
| 4.32 | 0.370 | 0.781 | 0.181 | 0.006 |

Hop 4 takes the ion from the site of atom 14 in cell [0 0 0] to that of atom 13. At the highest image its neighbours are O at 1.84, O at 1.90, O at 2.19, Cu at 2.73, O at 3.00, Sr at 3.09 Å. The tries that converged had saddles at 0.723, 0.718 and 0.720 eV.

| Path (Å) | x | y | z | Energy (eV) |
| --- | --- | --- | --- | --- |
| 0.00 | 0.611 | 0.411 | 0.462 | 0.518 |
| 0.77 | 0.668 | 0.387 | 0.458 | 0.573 |
| 1.55 | 0.756 | 0.348 | 0.490 | 0.631 |
| 2.33 | 0.780 | 0.273 | 0.534 | 0.694 |
| 3.10 | 0.797 | 0.215 | 0.544 | 0.718 |
| 3.54 | 0.831 | 0.169 | 0.525 | 0.534 |
| 3.99 | 0.864 | 0.128 | 0.510 | 0.319 |
| 4.45 | 0.881 | 0.106 | 0.503 | 0.242 |
| 4.91 | 0.887 | 0.096 | 0.499 | 0.227 |

Hop 5 takes the ion from the site of atom 16 in cell [1 0 0] to that of atom 13. At the highest image its neighbours are O at 1.95, O at 1.96, O at 2.03, O at 2.33, Cu at 2.57, Sr at 3.13 Å.

| Path (Å) | x | y | z | Energy (eV) |
| --- | --- | --- | --- | --- |
| 0.00 | 1.218 | 0.108 | 0.791 | 0.518 |
| 1.29 | 1.115 | 0.108 | 0.784 | 0.563 |
| 2.56 | 1.080 | 0.131 | 0.775 | 0.428 |
| 3.82 | 1.087 | 0.142 | 0.688 | 0.566 |
| 5.08 | 1.075 | 0.149 | 0.637 | 0.722 |
| 5.74 | 1.048 | 0.173 | 0.621 | 0.703 |
| 6.41 | 0.991 | 0.137 | 0.571 | 0.651 |
| 7.08 | 0.921 | 0.110 | 0.525 | 0.281 |
| 7.76 | 0.887 | 0.098 | 0.499 | 0.216 |

Hop 7 takes the ion from the site of atom 13 in cell [0 0 0] to that of atom 12. At the highest image its neighbours are O at 1.98, O at 2.07, O at 2.11, Cu at 2.50, Co at 2.63, Cu at 2.76 Å. The tries that converged had saddles at 0.971, 0.974 and 0.972 eV.

| Path (Å) | x | y | z | Energy (eV) |
| --- | --- | --- | --- | --- |
| 0.00 | 0.892 | 0.093 | 0.498 | 0.005 |
| 0.75 | 0.856 | 0.090 | 0.479 | 0.087 |
| 1.48 | 0.769 | 0.085 | 0.445 | 0.569 |
| 2.22 | 0.670 | 0.084 | 0.430 | 0.737 |
| 2.94 | 0.608 | 0.066 | 0.448 | 0.810 |
| 3.67 | 0.521 | 0.049 | 0.472 | 0.971 |
| 4.18 | 0.454 | 0.058 | 0.458 | 0.762 |
| 4.70 | 0.412 | 0.068 | 0.449 | 0.554 |
| 5.24 | 0.403 | 0.075 | 0.446 | 0.519 |

Hop 8 takes the ion from the site of atom 15 in cell [0 0 0] to that of atom 11. At the highest image its neighbours are O at 1.83, Cu at 2.43, Cu at 2.65, Cu at 2.99, O at 3.01, O at 3.01 Å.

| Path (Å) | x | y | z | Energy (eV) |
| --- | --- | --- | --- | --- |
| 0.00 | 0.867 | 0.764 | 0.188 | 0.398 |
| 0.47 | 0.831 | 0.762 | 0.201 | 0.455 |
| 0.95 | 0.781 | 0.750 | 0.244 | 0.825 |
| 1.43 | 0.719 | 0.745 | 0.281 | 1.357 |
| 1.93 | 0.651 | 0.745 | 0.301 | 1.483 |
| 2.57 | 0.560 | 0.729 | 0.288 | 1.385 |
| 3.20 | 0.469 | 0.730 | 0.264 | 0.942 |
| 3.84 | 0.401 | 0.757 | 0.208 | 0.365 |
| 4.48 | 0.344 | 0.778 | 0.171 | 0.205 |

Hop 11 takes the ion from the site of atom 13 in cell [−1 0 0] to that of atom 12. At the highest image its neighbours are O at 1.96, O at 2.08, O at 2.09, Cu at 2.50, Co at 2.54, Cu at 2.67 Å. The tries that converged had saddles at 0.952, 0.950 and 0.950 eV.

| Path (Å) | x | y | z | Energy (eV) |
| --- | --- | --- | --- | --- |
| 0.00 | -0.109 | 0.094 | 0.497 | 0.001 |
| 0.67 | -0.071 | 0.079 | 0.494 | 0.083 |
| 1.34 | 0.017 | 0.051 | 0.486 | 0.580 |
| 2.00 | 0.109 | 0.036 | 0.473 | 0.685 |
| 2.67 | 0.167 | 0.042 | 0.456 | 0.661 |
| 3.36 | 0.215 | 0.060 | 0.439 | 0.763 |
| 4.05 | 0.294 | 0.091 | 0.422 | 0.950 |
| 4.79 | 0.386 | 0.081 | 0.437 | 0.633 |
| 5.51 | 0.409 | 0.074 | 0.446 | 0.518 |

Hop 13 takes the ion from the site of atom 15 in cell [0 0 0] to that of atom 14. At the highest image its neighbours are O at 2.03, O at 2.09, O at 2.31, O at 2.45, Cu at 2.54, O at 3.05 Å. The tries that converged had saddles at 1.021, 1.021 and 1.021 eV.

| Path (Å) | x | y | z | Energy (eV) |
| --- | --- | --- | --- | --- |
| 0.00 | 0.870 | 0.767 | 0.172 | 0.229 |
| 0.64 | 0.861 | 0.750 | 0.182 | 0.307 |
| 1.28 | 0.826 | 0.682 | 0.204 | 0.746 |
| 1.93 | 0.762 | 0.620 | 0.218 | 0.714 |
| 2.59 | 0.733 | 0.593 | 0.247 | 0.823 |
| 3.24 | 0.682 | 0.563 | 0.307 | 1.021 |
| 3.97 | 0.645 | 0.502 | 0.381 | 0.757 |
| 4.70 | 0.599 | 0.442 | 0.443 | 0.312 |
| 5.43 | 0.575 | 0.419 | 0.476 | 0.204 |

Hop 14 takes the ion from the site of atom 16 in cell [0 0 0] to that of atom 14. At the highest image its neighbours are O at 1.90, O at 1.93, Cu at 2.41, O at 2.53, Co at 2.89, Sr at 2.99 Å. The tries that converged had saddles at 1.233, 1.251 and 1.251 eV.

| Path (Å) | x | y | z | Energy (eV) |
| --- | --- | --- | --- | --- |
| 0.00 | 0.229 | 0.117 | 0.795 | 0.228 |
| 0.95 | 0.253 | 0.157 | 0.793 | 0.339 |
| 1.89 | 0.333 | 0.242 | 0.779 | 1.098 |
| 2.83 | 0.391 | 0.361 | 0.781 | 1.054 |
| 3.77 | 0.421 | 0.408 | 0.771 | 0.960 |
| 4.72 | 0.449 | 0.378 | 0.672 | 1.233 |
| 5.67 | 0.528 | 0.405 | 0.557 | 0.673 |
| 6.64 | 0.576 | 0.424 | 0.489 | 0.309 |
| 7.63 | 0.582 | 0.428 | 0.473 | 0.214 |

Hop 15 takes the ion from the site of atom 15 in cell [0 −1 0] to that of atom 12. At the highest image its neighbours are O at 1.97, O at 2.18, O at 2.22, Cu at 2.47, Cu at 2.48, Co at 2.67 Å. The tries that converged had saddles at 0.975, 0.975 and 0.975 eV.

| Path (Å) | x | y | z | Energy (eV) |
| --- | --- | --- | --- | --- |
| 0.00 | 0.868 | -0.229 | 0.180 | 0.000 |
| 1.38 | 0.856 | -0.220 | 0.197 | 0.235 |
| 2.76 | 0.749 | -0.185 | 0.312 | 0.622 |
| 4.10 | 0.692 | -0.149 | 0.331 | 0.596 |
| 5.42 | 0.596 | -0.082 | 0.393 | 0.975 |
| 6.05 | 0.539 | -0.037 | 0.388 | 0.759 |
| 6.68 | 0.482 | 0.030 | 0.400 | 0.476 |
| 7.29 | 0.431 | 0.066 | 0.428 | 0.236 |
| 7.90 | 0.412 | 0.073 | 0.441 | 0.206 |

Hop 16 takes the ion from the site of atom 16 in cell [1 1 −1] to that of atom 15. At the highest image its neighbours are O at 2.02, O at 2.08, O at 2.41, O at 2.42, Cu at 2.48, Sr at 3.10 Å. The tries that converged had saddles at 1.161, 1.163 and 1.163 eV.

| Path (Å) | x | y | z | Energy (eV) |
| --- | --- | --- | --- | --- |
| 0.00 | 1.233 | 1.113 | -0.209 | 0.206 |
| 0.70 | 1.222 | 1.092 | -0.193 | 0.250 |
| 1.39 | 1.187 | 1.046 | -0.154 | 0.519 |
| 2.06 | 1.146 | 0.991 | -0.087 | 0.962 |
| 2.74 | 1.104 | 0.926 | -0.030 | 1.161 |
| 3.72 | 1.028 | 0.845 | 0.011 | 0.819 |
| 4.69 | 1.000 | 0.823 | 0.035 | 0.802 |
| 5.65 | 0.905 | 0.793 | 0.128 | 0.511 |
| 6.61 | 0.869 | 0.763 | 0.180 | 0.215 |

Hop 17 takes the ion from the site of atom 13 in cell [−1 1 0] to that of atom 11. At the highest image its neighbours are O at 1.89, O at 1.92, Cu at 2.56, Cu at 2.59, O at 2.59, Co at 2.77 Å. The tries that converged had saddles at 1.228, 1.229 and 1.229 eV.

| Path (Å) | x | y | z | Energy (eV) |
| --- | --- | --- | --- | --- |
| 0.00 | -0.111 | 1.092 | 0.495 | 0.404 |
| 1.08 | -0.058 | 1.043 | 0.450 | 0.681 |
| 2.15 | 0.031 | 0.984 | 0.343 | 0.966 |
| 3.21 | 0.081 | 0.956 | 0.271 | 1.000 |
| 4.27 | 0.177 | 0.932 | 0.190 | 1.228 |
| 5.19 | 0.262 | 0.922 | 0.157 | 0.989 |
| 6.11 | 0.322 | 0.821 | 0.165 | 0.903 |
| 7.03 | 0.352 | 0.785 | 0.171 | 0.628 |
| 7.96 | 0.369 | 0.775 | 0.174 | 0.518 |

A hop's forward barrier is its saddle less its start, and its backward one the saddle less its end. The last column is the furthest that any other atom ends from where it began, which is large when the hop rearranges its surroundings.

| Hop | Length (Å) | Start (eV) | Saddle (eV) | End (eV) | Forward (eV) | Back (eV) | Steps | Others move (Å) |
| --- | --- | --- | --- | --- | --- | --- | --- | --- |
| 1 | 2.55 | 0.004 | 0.690 | 0.215 | 0.686 | 0.475 | 338 | 0.43 |
| 2 | 2.55 | 0.005 | 0.902 | 0.228 | 0.897 | 0.674 | 90 | 0.51 |
| 3 | 2.65 | 0.400 | 0.423 | 0.006 | 0.023 | 0.418 | 67 | 0.42 |
| 4 | 2.83 | 0.518 | 0.718 | 0.227 | 0.200 | 0.491 | 286 | 0.31 |
| 5 | 2.89 | 0.518 | 0.722 | 0.216 | 0.204 | 0.506 | 194 | 0.28 |
| 6 | 3.01 | did not converge |  |  |  |  |  |  |
| 7 | 3.03 | 0.005 | 0.971 | 0.519 | 0.966 | 0.452 | 98 | 0.48 |
| 8 | 3.11 | 0.398 | 1.483 | 0.205 | 1.085 | 1.278 | 77 | 0.36 |
| 9 | 3.14 | did not converge |  |  |  |  |  |  |
| 10 | 3.22 | did not converge |  |  |  |  |  |  |
| 11 | 3.27 | 0.001 | 0.950 | 0.518 | 0.948 | 0.432 | 100 | 0.45 |
| 12 | 3.39 | did not converge |  |  |  |  |  |  |
| 13 | 3.45 | 0.229 | 1.021 | 0.204 | 0.792 | 0.817 | 106 | 0.32 |
| 14 | 3.66 | 0.228 | 1.233 | 0.214 | 1.005 | 1.019 | 140 | 0.28 |
| 15 | 3.86 | 0.000 | 0.975 | 0.206 | 0.975 | 0.769 | 137 | 0.44 |
| 16 | 4.07 | 0.206 | 1.161 | 0.215 | 0.955 | 0.946 | 127 | 0.35 |
| 17 | 4.17 | 0.404 | 1.228 | 0.518 | 0.824 | 0.710 | 108 | 0.29 |

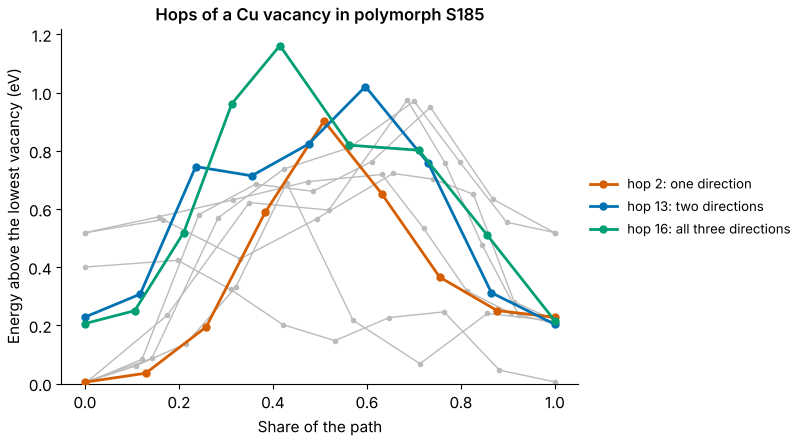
The energy along the ten lowest hops of a Cu vacancy in polymorph S185, with a point for each image of the band. The coloured ones are those that first open a way across the crystal.

The ends also give a vacancy's energy on each kind of site. Where the lowest and highest differ, the vacancy can relax in more than one way.

| Atoms | Lowest end (eV) | Highest end (eV) |
| --- | --- | --- |
| 12 | 0.000 | 0.006 |
| 15 | 0.204 | 0.206 |
| 16 | 0.214 | 0.216 |
| 14 | 0.227 | 0.229 |
| 11 | 0.398 | 0.404 |
| 13 | 0.518 | 0.519 |

An easy hop may only rattle a vacancy between two sites. So the hops and their copies under the symmetry were added in order of their saddles, until they joined a site to its own image in another cell. That saddle, measured from the lowest vacancy, is the barrier to crossing the crystal.

| Crosses | Barrier (eV) | Set by hop |
| --- | --- | --- |
| along [1 0 0] | 0.902 | 2 |
| within the (0 0 1) planes | 1.021 | 13 |
| in all three directions | 1.161 | 16 |

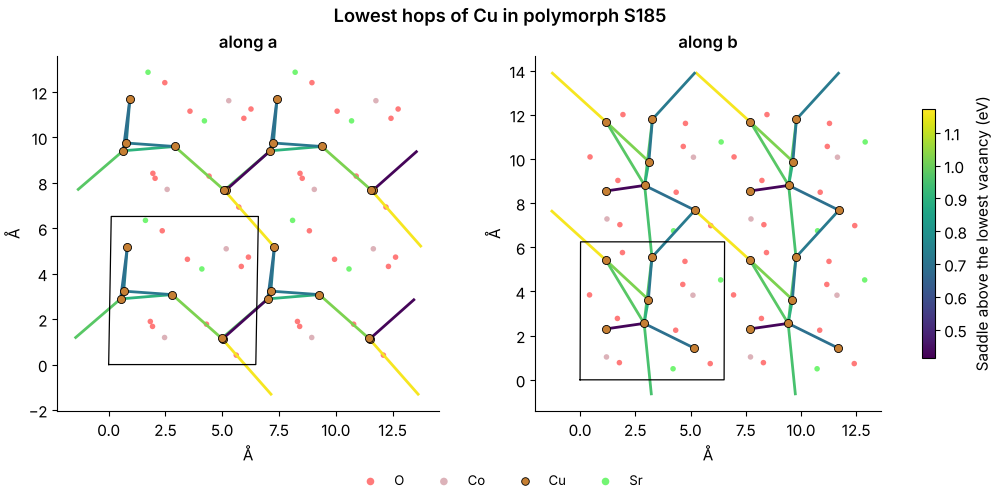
The Cu sites of polymorph S185 (outlined) and the hops between them whose saddles lie at most 1.16 eV above the lowest vacancy, drawn as straight lines and coloured by that height. They cross the crystal in all three directions. The black outline is the smallest cell (a, b, c = 6.25, 6.48, 6.52 Å; α, β, γ = 89°, 90°, 88°), whose axes needn't be the conventional cell's. Hops that overlap in projection may lie at different depths.

A vacancy's strain and charge reach its images, so the limiting hops were found again in 3×3×3 cells (486 sites, 18.7 Å wide). The largest of the changes in a hop's forward barrier, its backward barrier and its saddle's height above the band's lowest point is taken as the error, or 0.01 eV if it's less.

| Hop | The band's energies in the larger box (eV) | Forward and back there (eV) | In the first box (eV) |
| --- | --- | --- | --- |
| 2 | 0.000, 0.016, 0.085, 0.271, 0.624, 0.862, 0.493, 0.262, 0.225 | 0.862, 0.637 | 0.897, 0.674 |
| 13 | 0.000, 0.061, 0.504, 0.474, 0.560, 0.744, 0.488, 0.052, -0.040 | 0.744, 0.785 | 0.792, 0.817 |
| 16 | 0.000, 0.078, 0.616, 0.893, 0.633, 0.552, 0.606, 0.083, 0.017 | 0.893, 0.876 | 0.955, 0.946 |

A Cu vacancy crosses the crystal along [1 0 0] over 0.90 ± 0.04 eV, within the (0 0 1) planes over 1.02 ± 0.05 eV and in all three directions over 1.16 ± 0.07 eV. The error is the change in the limiting hop's own barrier in a larger box,
  though a way in more directions may need an earlier row's hop too, and share its error. It leaves out any change in that hop's height above the lowest vacancy, and the potential's own error. Of the 17 bands, 4 did not converge and are left out, so an easier way may exist.

With no vacancies put in, no diffusion of Cu through the framework was resolved in 40 ps at up to 1225 K.

### Hops of an O vacancy

Taking out one O ion leaves a cell of charge +2, by the nominal charges, and that was given to the potential. The box was 2×2×2 cells, with 144 sites and a width of 12.5 Å. All energies are differences at one charge. In P1 the cell's 8 O sites are of 8 kinds, with 145 distinct hops of up to 6.5 Å. The shortest, and any others needed to join the sites, were calculated, 24 in all. A longer hop, or a way through another element's sites, can be easier, so the barriers below are upper bounds in that respect.

For each hop both ends were relaxed, and a band of seven images between them was relaxed with its highest image climbing to the saddle, until no nudged force was over 0.03 eV/Å. Each band follows, with the moving ion's fractional coordinates. Energies are measured from the lowest point of all the bands, which is the vacancy's lowest form and can lie between two sites. A band can settle on a ridge or fail to converge, so those that failed, and those within 0.25 eV of the highest crossing, were tried twice more from other starts. The lowest is kept.

Hop 1 takes the ion from the site of atom 6 in cell [0 0 −1] to that of atom 3. At the highest image its neighbours are Cu at 1.84, Co at 1.88, Sr at 2.52, Sr at 2.58, Cu at 2.75, Cu at 2.85 Å. The tries that converged had saddles at 1.489 and 1.490 eV.

| Path (Å) | x | y | z | Energy (eV) |
| --- | --- | --- | --- | --- |
| 0.00 | 0.840 | 0.942 | -0.233 | 1.489 |
| 0.77 | 0.836 | 0.935 | -0.198 | 1.345 |
| 1.53 | 0.829 | 0.940 | -0.192 | 0.866 |
| 2.28 | 0.831 | 0.943 | -0.192 | 0.676 |
| 3.05 | 0.800 | 0.959 | -0.167 | 0.757 |
| 3.80 | 0.754 | 0.962 | -0.134 | 1.015 |
| 4.54 | 0.695 | 0.938 | -0.064 | 0.944 |
| 5.27 | 0.673 | 0.915 | -0.020 | 0.580 |
| 6.00 | 0.656 | 0.896 | 0.006 | 0.510 |

Hop 2 takes the ion from the site of atom 5 in cell [−1 0 0] to that of atom 1. At the highest image its neighbours are Cu at 1.88, Co at 1.93, Cu at 2.05, Cu at 2.40, Sr at 2.47, O at 3.01 Å. The tries that converged had saddles at 0.911, 1.108 and 0.911 eV.

| Path (Å) | x | y | z | Energy (eV) |
| --- | --- | --- | --- | --- |
| 0.00 | -0.035 | 0.438 | 0.349 | 0.284 |
| 0.50 | -0.017 | 0.454 | 0.357 | 0.317 |
| 1.02 | 0.002 | 0.466 | 0.360 | 0.593 |
| 1.56 | 0.020 | 0.478 | 0.359 | 0.808 |
| 2.11 | 0.055 | 0.505 | 0.354 | 0.911 |
| 2.62 | 0.088 | 0.553 | 0.335 | 0.825 |
| 3.13 | 0.102 | 0.588 | 0.319 | 0.593 |
| 3.65 | 0.109 | 0.613 | 0.302 | 0.409 |
| 4.20 | 0.112 | 0.627 | 0.287 | 0.364 |

Hop 3 takes the ion from the site of atom 5 in cell [−1 0 1] to that of atom 4. At the highest image its neighbours are Co at 1.77, Cu at 1.84, Sr at 2.38, Cu at 2.74, O at 3.15, O at 3.20 Å. The tries that converged had saddles at 0.566, 0.566 and 0.566 eV.

| Path (Å) | x | y | z | Energy (eV) |
| --- | --- | --- | --- | --- |
| 0.00 | -0.010 | 0.170 | 1.135 | 0.005 |
| 0.44 | -0.003 | 0.179 | 1.122 | 0.006 |
| 0.88 | 0.003 | 0.191 | 1.098 | 0.082 |
| 1.32 | 0.010 | 0.218 | 1.057 | 0.393 |
| 1.74 | 0.020 | 0.251 | 1.014 | 0.566 |
| 2.40 | 0.045 | 0.305 | 0.956 | 0.397 |
| 3.05 | 0.058 | 0.323 | 0.932 | 0.400 |
| 3.69 | 0.058 | 0.324 | 0.925 | 0.450 |
| 4.34 | 0.066 | 0.329 | 0.917 | 0.405 |

Hop 4 takes the ion from the site of atom 7 in cell [0 0 0] to that of atom 6. At the highest image its neighbours are Co at 1.76, Cu at 1.86, Sr at 2.39, Cu at 2.73, Cu at 3.13, O at 3.20 Å. The tries that converged had saddles at 0.654, 0.652 and 0.653 eV.

| Path (Å) | x | y | z | Energy (eV) |
| --- | --- | --- | --- | --- |
| 0.00 | 0.735 | 0.540 | 0.685 | 0.507 |
| 0.33 | 0.745 | 0.554 | 0.672 | 0.525 |
| 0.66 | 0.756 | 0.581 | 0.646 | 0.596 |
| 0.98 | 0.766 | 0.612 | 0.618 | 0.652 |
| 1.31 | 0.773 | 0.646 | 0.595 | 0.573 |
| 1.64 | 0.778 | 0.680 | 0.575 | 0.342 |
| 1.96 | 0.779 | 0.703 | 0.566 | 0.219 |
| 2.27 | 0.778 | 0.716 | 0.564 | 0.183 |
| 2.57 | 0.779 | 0.725 | 0.564 | 0.175 |

Hop 5 takes the ion from the site of atom 8 in cell [0 0 0] to that of atom 5. At the highest image its neighbours are Cu at 1.79, Cu at 1.82, Sr at 2.31, Cu at 3.11, Cu at 3.18, O at 3.29 Å. The tries that converged had saddles at 0.969 and 0.969 eV.

| Path (Å) | x | y | z | Energy (eV) |
| --- | --- | --- | --- | --- |
| 0.00 | 0.470 | 0.288 | 0.255 | 0.406 |
| 2.16 | 0.518 | 0.301 | 0.247 | 0.166 |
| 4.33 | 0.542 | 0.291 | 0.259 | 0.197 |
| 6.49 | 0.633 | 0.239 | 0.296 | 0.575 |
| 8.65 | 0.603 | 0.246 | 0.291 | 0.582 |
| 10.80 | 0.686 | 0.298 | 0.287 | 0.969 |
| 12.43 | 0.856 | 0.309 | 0.284 | 0.445 |
| 14.05 | 0.884 | 0.299 | 0.279 | 0.410 |
| 15.65 | 0.868 | 0.305 | 0.278 | 0.437 |

Hop 7 takes the ion from the site of atom 3 in cell [0 0 1] to that of atom 2. At the highest image its neighbours are Cu at 1.84, Co at 1.84, Cu at 1.89, Sr at 2.52, O at 3.13, O at 3.13 Å. The tries that converged had saddles at 1.489 and 1.490 eV.

| Path (Å) | x | y | z | Energy (eV) |
| --- | --- | --- | --- | --- |
| 0.00 | 0.641 | 0.867 | 1.066 | 0.298 |
| 1.73 | 0.627 | 0.886 | 1.069 | 0.647 |
| 3.46 | 0.622 | 0.899 | 1.057 | 0.660 |
| 5.20 | 0.514 | 0.925 | 0.956 | 0.706 |
| 6.95 | 0.415 | 0.934 | 0.843 | 0.457 |
| 8.70 | 0.410 | 0.938 | 0.775 | 0.025 |
| 10.47 | 0.349 | 0.884 | 0.725 | 0.291 |
| 12.24 | 0.337 | 0.883 | 0.663 | 0.709 |
| 14.01 | 0.355 | 0.884 | 0.680 | 1.489 |

Hop 8 takes the ion from the site of atom 8 in cell [0 0 1] to that of atom 4. At the highest image its neighbours are Co at 1.77, Cu at 1.84, Sr at 2.50, Cu at 2.65, O at 3.22, O at 3.22 Å. The tries that converged had saddles at 1.132 and 1.196 eV.

| Path (Å) | x | y | z | Energy (eV) |
| --- | --- | --- | --- | --- |
| 0.00 | 0.461 | 0.293 | 1.264 | 0.002 |
| 0.97 | 0.449 | 0.281 | 1.236 | 0.274 |
| 1.95 | 0.411 | 0.248 | 1.187 | 0.623 |
| 2.95 | 0.381 | 0.232 | 1.155 | 0.710 |
| 3.95 | 0.352 | 0.225 | 1.122 | 0.690 |
| 4.93 | 0.328 | 0.284 | 1.029 | 1.132 |
| 5.74 | 0.297 | 0.342 | 0.954 | 0.860 |
| 6.53 | 0.292 | 0.362 | 0.921 | 0.659 |
| 7.32 | 0.277 | 0.371 | 0.895 | 0.437 |

Hop 10 takes the ion from the site of atom 7 in cell [−1 0 0] to that of atom 4. At the highest image its neighbours are Cu at 1.97, Co at 2.22, Co at 2.37, Sr at 2.55, Sr at 2.55, O at 2.78 Å.

| Path (Å) | x | y | z | Energy (eV) |
| --- | --- | --- | --- | --- |
| 0.00 | -0.290 | 0.516 | 0.706 | 0.004 |
| 1.41 | -0.299 | 0.508 | 0.725 | 0.048 |
| 2.83 | -0.274 | 0.498 | 0.756 | 0.638 |
| 4.25 | -0.204 | 0.544 | 0.844 | 0.844 |
| 5.70 | -0.114 | 0.557 | 0.938 | 1.149 |
| 6.78 | -0.025 | 0.481 | 0.945 | 0.925 |
| 7.88 | 0.036 | 0.398 | 0.902 | 1.033 |
| 8.99 | 0.076 | 0.366 | 0.892 | 0.357 |
| 10.10 | 0.093 | 0.341 | 0.904 | 0.175 |

Hop 12 takes the ion from the site of atom 4 in cell [0 0 −1] to that of atom 1. At the highest image its neighbours are Co at 1.80, Cu at 1.84, Sr at 2.40, Cu at 2.77, O at 2.82, O at 3.25 Å. The tries that converged had saddles at 1.431, 1.433 and 1.434 eV.

| Path (Å) | x | y | z | Energy (eV) |
| --- | --- | --- | --- | --- |
| 0.00 | 0.075 | 0.329 | -0.103 | 0.286 |
| 1.26 | 0.111 | 0.363 | -0.089 | 0.783 |
| 2.52 | 0.199 | 0.413 | -0.074 | 0.917 |
| 3.77 | 0.234 | 0.440 | -0.085 | 1.408 |
| 5.02 | 0.144 | 0.535 | -0.027 | 1.431 |
| 6.34 | 0.128 | 0.572 | 0.015 | 1.195 |
| 7.65 | 0.130 | 0.595 | 0.054 | 1.024 |
| 8.97 | 0.120 | 0.619 | 0.188 | 0.390 |
| 10.28 | 0.113 | 0.646 | 0.285 | 0.004 |

Hop 13 takes the ion from the site of atom 6 in cell [0 0 0] to that of atom 2. At the highest image its neighbours are Co at 1.76, Cu at 1.81, Cu at 2.52, Cu at 2.59, O at 2.84, Sr at 2.90 Å. The tries that converged had saddles at 0.740, 0.741 and 0.741 eV.

| Path (Å) | x | y | z | Energy (eV) |
| --- | --- | --- | --- | --- |
| 0.00 | 0.599 | 0.996 | 0.655 | 0.301 |
| 0.53 | 0.573 | 1.000 | 0.651 | 0.290 |
| 1.07 | 0.540 | 0.995 | 0.645 | 0.314 |
| 1.60 | 0.489 | 0.978 | 0.643 | 0.505 |
| 2.13 | 0.426 | 0.959 | 0.659 | 0.740 |
| 3.07 | 0.355 | 0.890 | 0.649 | 0.587 |
| 4.03 | 0.347 | 0.888 | 0.651 | 0.637 |
| 5.01 | 0.341 | 0.877 | 0.642 | 0.644 |
| 6.00 | 0.344 | 0.889 | 0.652 | 0.508 |

Hop 14 takes the ion from the site of atom 8 in cell [0 1 0] to that of atom 3. At the highest image its neighbours are Cu at 1.87, Cu at 1.88, Co at 1.89, Sr at 2.54, O at 2.99, O at 3.08 Å.

| Path (Å) | x | y | z | Energy (eV) |
| --- | --- | --- | --- | --- |
| 0.00 | 0.447 | 1.283 | 0.256 | 1.491 |
| 1.69 | 0.445 | 1.280 | 0.259 | 0.741 |
| 3.39 | 0.408 | 1.191 | 0.212 | 0.420 |
| 5.10 | 0.409 | 1.154 | 0.217 | 0.431 |
| 6.80 | 0.444 | 1.083 | 0.172 | 1.149 |
| 8.53 | 0.559 | 0.969 | 0.157 | 0.808 |
| 10.27 | 0.567 | 0.904 | 0.097 | 0.605 |
| 12.01 | 0.587 | 0.894 | 0.065 | 0.738 |
| 13.76 | 0.603 | 0.880 | 0.057 | 0.436 |

Hop 16 takes the ion from the site of atom 8 in cell [1 0 0] to that of atom 5. At the highest image its neighbours are Co at 1.76, Cu at 1.81, Cu at 2.51, Cu at 2.68, O at 2.82, Sr at 2.92 Å. The tries that converged had saddles at 1.069 and 0.847 eV.

| Path (Å) | x | y | z | Energy (eV) |
| --- | --- | --- | --- | --- |
| 0.00 | 1.462 | 0.285 | 0.261 | 0.406 |
| 1.48 | 1.457 | 0.281 | 0.267 | 0.368 |
| 2.96 | 1.446 | 0.277 | 0.266 | 0.596 |
| 4.43 | 1.349 | 0.290 | 0.361 | 0.847 |
| 5.91 | 1.194 | 0.278 | 0.398 | 0.380 |
| 7.39 | 1.179 | 0.268 | 0.383 | 0.315 |
| 8.87 | 1.071 | 0.224 | 0.307 | 0.456 |
| 10.35 | 1.015 | 0.188 | 0.266 | 0.379 |
| 11.84 | 1.009 | 0.190 | 0.256 | 0.436 |

Hop 18 takes the ion from the site of atom 6 in cell [−1 −1 0] to that of atom 4. At the highest image its neighbours are Cu at 1.76, Cu at 1.86, Sr at 2.35, O at 2.68, O at 2.78, O at 3.04 Å.

| Path (Å) | x | y | z | Energy (eV) |
| --- | --- | --- | --- | --- |
| 0.00 | -0.156 | -0.063 | 0.721 | 0.000 |
| 0.83 | -0.143 | -0.039 | 0.740 | 0.124 |
| 1.66 | -0.095 | 0.033 | 0.762 | 0.906 |
| 2.46 | -0.051 | 0.128 | 0.764 | 1.166 |
| 3.96 | 0.033 | 0.264 | 0.782 | 0.892 |
| 5.46 | 0.004 | 0.282 | 0.790 | 1.031 |
| 6.96 | 0.063 | 0.301 | 0.863 | 0.586 |
| 8.49 | 0.090 | 0.318 | 0.910 | 0.663 |
| 10.03 | 0.090 | 0.333 | 0.911 | 0.511 |

Hop 19 takes the ion from the site of atom 7 in cell [0 0 0] to that of atom 5. At the highest image its neighbours are Cu at 1.77, Cu at 1.87, Sr at 2.39, O at 2.73, O at 2.83, O at 3.08 Å.

| Path (Å) | x | y | z | Energy (eV) |
| --- | --- | --- | --- | --- |
| 0.00 | 0.705 | 0.526 | 0.701 | 0.405 |
| 1.44 | 0.714 | 0.520 | 0.693 | 0.554 |
| 2.88 | 0.729 | 0.496 | 0.670 | 0.412 |
| 4.31 | 0.738 | 0.472 | 0.680 | 0.602 |
| 5.75 | 0.793 | 0.399 | 0.658 | 1.191 |
| 7.19 | 0.788 | 0.381 | 0.615 | 1.142 |
| 8.61 | 0.866 | 0.363 | 0.492 | 1.383 |
| 10.47 | 0.939 | 0.334 | 0.334 | 0.347 |
| 12.34 | 0.938 | 0.307 | 0.309 | 0.175 |

Hop 20 takes the ion from the site of atom 6 in cell [0 −1 0] to that of atom 5. At the highest image its neighbours are Cu at 1.81, Cu at 1.89, Sr at 2.63, O at 2.65, Cu at 2.84, Cu at 3.00 Å. The tries that converged had saddles at 1.587 and 1.588 eV.

| Path (Å) | x | y | z | Energy (eV) |
| --- | --- | --- | --- | --- |
| 0.00 | 0.854 | -0.051 | 0.702 | 0.409 |
| 0.93 | 0.867 | -0.018 | 0.703 | 0.659 |
| 1.86 | 0.925 | 0.075 | 0.696 | 1.250 |
| 2.79 | 0.943 | 0.183 | 0.647 | 1.427 |
| 3.71 | 0.994 | 0.203 | 0.575 | 1.587 |
| 4.39 | 1.032 | 0.219 | 0.518 | 1.394 |
| 5.06 | 1.022 | 0.245 | 0.441 | 0.657 |
| 5.74 | 0.968 | 0.256 | 0.388 | 0.565 |
| 6.41 | 0.933 | 0.238 | 0.329 | 0.509 |

Hop 21 takes the ion from the site of atom 3 in cell [0 0 0] to that of atom 1. At the highest image its neighbours are Cu at 1.84, Cu at 1.91, Co at 1.92, Sr at 2.55, O at 2.84, O at 3.03 Å.

| Path (Å) | x | y | z | Energy (eV) |
| --- | --- | --- | --- | --- |
| 0.00 | 0.609 | 0.850 | 0.064 | 0.285 |
| 2.00 | 0.598 | 0.836 | 0.077 | 0.552 |
| 4.00 | 0.497 | 0.827 | 0.067 | 1.011 |
| 6.01 | 0.421 | 0.654 | 0.060 | 0.582 |
| 8.02 | 0.339 | 0.654 | 0.007 | 0.787 |
| 10.02 | 0.324 | 0.693 | 0.010 | 0.630 |
| 12.01 | 0.197 | 0.702 | 0.098 | 0.736 |
| 14.01 | 0.153 | 0.676 | 0.255 | 0.664 |
| 16.00 | 0.152 | 0.679 | 0.243 | 1.491 |

Hop 23 takes the ion from the site of atom 3 in cell [−1 0 0] to that of atom 1. At the highest image its neighbours are Cu at 1.76, Cu at 1.91, Sr at 2.45, O at 2.89, Cu at 2.96, Cu at 3.04 Å.

| Path (Å) | x | y | z | Energy (eV) |
| --- | --- | --- | --- | --- |
| 0.00 | -0.364 | 0.842 | 0.076 | 0.286 |
| 1.19 | -0.318 | 0.855 | 0.096 | 0.591 |
| 2.38 | -0.276 | 0.901 | 0.207 | 1.165 |
| 3.58 | -0.268 | 0.902 | 0.207 | 1.668 |
| 4.77 | -0.194 | 0.918 | 0.213 | 2.485 |
| 6.82 | -0.042 | 0.919 | 0.199 | 1.315 |
| 8.88 | 0.047 | 0.816 | 0.328 | 1.320 |
| 10.94 | 0.122 | 0.666 | 0.280 | 1.805 |
| 13.00 | 0.103 | 0.680 | 0.246 | 1.490 |

Hop 24 takes the ion from the site of atom 5 in cell [0 1 0] to that of atom 3. At the highest image its neighbours are Cu at 1.79, Co at 1.81, Sr at 2.42, Cu at 2.61, O at 2.83, O at 2.83 Å. The tries that converged had saddles at 1.491 and 1.490 eV.

| Path (Å) | x | y | z | Energy (eV) |
| --- | --- | --- | --- | --- |
| 0.00 | 0.925 | 1.276 | 0.289 | 1.490 |
| 1.68 | 0.924 | 1.278 | 0.291 | 0.739 |
| 3.36 | 0.939 | 1.205 | 0.248 | 0.485 |
| 5.02 | 0.945 | 1.184 | 0.239 | 0.593 |
| 6.70 | 0.931 | 1.169 | 0.231 | 0.937 |
| 8.36 | 0.788 | 1.033 | 0.215 | 1.174 |
| 10.04 | 0.712 | 0.937 | 0.162 | 0.222 |
| 11.73 | 0.664 | 0.885 | 0.091 | 0.234 |
| 13.41 | 0.613 | 0.868 | 0.054 | 0.407 |

A hop's forward barrier is its saddle less its start, and its backward one the saddle less its end. The last column is the furthest that any other atom ends from where it began, which is large when the hop rearranges its surroundings.

| Hop | Length (Å) | Start (eV) | Saddle (eV) | End (eV) | Forward (eV) | Back (eV) | Steps | Others move (Å) |
| --- | --- | --- | --- | --- | --- | --- | --- | --- |
| 1 | 2.71 | 1.489 | 1.489 | 0.510 | 0.000 | 0.979 | 84 | 0.62 |
| 2 | 2.82 | 0.284 | 0.911 | 0.364 | 0.626 | 0.547 | 81 | 1.29 |
| 3 | 2.84 | 0.005 | 0.566 | 0.405 | 0.561 | 0.161 | 113 | 0.94 |
| 4 | 2.92 | 0.507 | 0.652 | 0.175 | 0.145 | 0.477 | 63 | 0.66 |
| 5 | 2.99 | 0.406 | 0.969 | 0.437 | 0.563 | 0.532 | 291 | 1.02 |
| 6 | 3.06 | did not converge |  |  |  |  |  |  |
| 7 | 3.07 | 0.298 | 1.489 | 1.489 | 1.191 | 0.000 | 302 | 1.73 |
| 8 | 3.10 | 0.002 | 1.132 | 0.437 | 1.130 | 0.694 | 101 | 1.26 |
| 9 | 3.12 | did not converge |  |  |  |  |  |  |
| 10 | 3.12 | 0.004 | 1.149 | 0.175 | 1.145 | 0.974 | 233 | 1.76 |
| 11 | 3.16 | did not converge |  |  |  |  |  |  |
| 12 | 3.17 | 0.286 | 1.431 | 0.004 | 1.145 | 1.427 | 214 | 2.24 |
| 13 | 3.17 | 0.301 | 0.740 | 0.508 | 0.439 | 0.233 | 262 | 0.92 |
| 14 | 3.22 | 1.491 | 1.491 | 0.436 | 0.000 | 1.056 | 328 | 1.14 |
| 15 | 3.25 | did not converge |  |  |  |  |  |  |
| 16 | 3.28 | 0.406 | 0.847 | 0.436 | 0.441 | 0.410 | 336 | 1.36 |
| 17 | 3.34 | did not converge |  |  |  |  |  |  |
| 18 | 3.39 | 0.000 | 1.166 | 0.511 | 1.166 | 0.655 | 141 | 1.49 |
| 19 | 3.47 | 0.405 | 1.383 | 0.175 | 0.978 | 1.208 | 382 | 1.85 |
| 20 | 3.59 | 0.409 | 1.587 | 0.509 | 1.179 | 1.078 | 130 | 0.52 |
| 21 | 3.64 | 0.285 | 1.491 | 1.491 | 1.206 | 0.000 | 307 | 1.08 |
| 22 | 3.67 | did not converge |  |  |  |  |  |  |
| 23 | 3.67 | 0.286 | 2.485 | 1.490 | 2.198 | 0.995 | 329 | 1.41 |
| 24 | 3.67 | 1.490 | 1.490 | 0.407 | 0.000 | 1.083 | 185 | 0.70 |

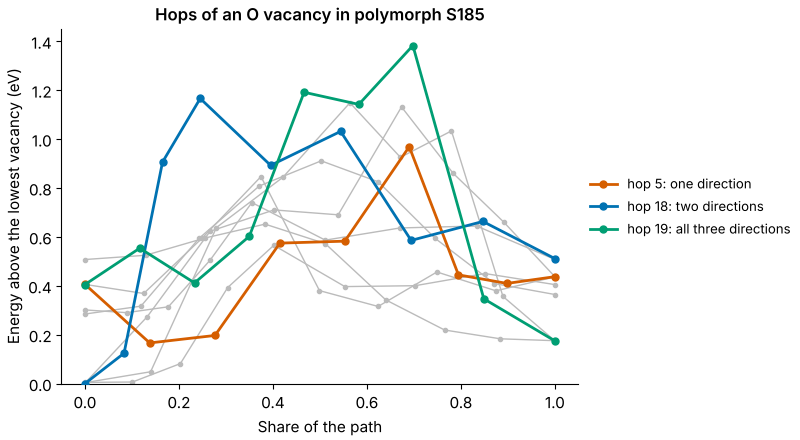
The energy along the ten lowest hops of an O vacancy in polymorph S185, with a point for each image of the band. The coloured ones are those that first open a way across the crystal.

The ends also give a vacancy's energy on each kind of site. Where the lowest and highest differ, the vacancy can relax in more than one way.

| Atoms | Lowest end (eV) | Highest end (eV) |
| --- | --- | --- |
| 4 | 0.000 | 0.005 |
| 7 | 0.175 | 0.175 |
| 1 | 0.284 | 0.286 |
| 2 | 0.298 | 0.301 |
| 5 | 0.364 | 0.409 |
| 8 | 0.436 | 0.437 |
| 6 | 0.507 | 0.511 |
| 3 | 1.489 | 1.491 |

An easy hop may only rattle a vacancy between two sites. So the hops and their copies under the symmetry were added in order of their saddles, until they joined a site to its own image in another cell. That saddle, measured from the lowest vacancy, is the barrier to crossing the crystal.

| Crosses | Barrier (eV) | Set by hop |
| --- | --- | --- |
| along [1 0 0] | 0.969 | 5 |
| within the (0 0 1) planes | 1.166 | 18 |
| in all three directions | 1.383 | 19 |

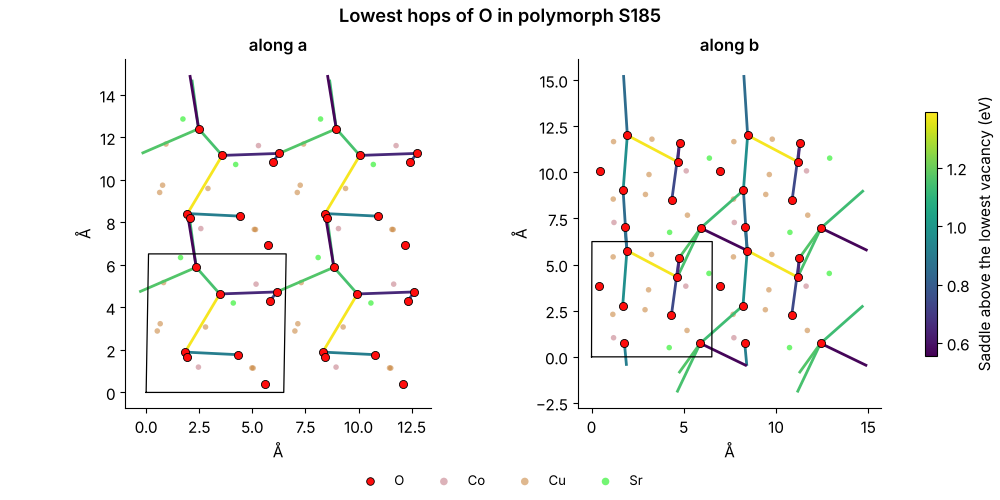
The O sites of polymorph S185 (outlined) and the hops between them whose saddles lie at most 1.38 eV above the lowest vacancy, drawn as straight lines and coloured by that height. They cross the crystal in all three directions. The black outline is the smallest cell (a, b, c = 6.25, 6.48, 6.52 Å; α, β, γ = 89°, 90°, 88°), whose axes needn't be the conventional cell's. Hops that overlap in projection may lie at different depths.

A vacancy's strain and charge reach its images, so the limiting hops were found again in 3×3×3 cells (486 sites, 18.7 Å wide). The largest of the changes in a hop's forward barrier, its backward barrier and its saddle's height above the band's lowest point is taken as the error, or 0.01 eV if it's less.

| Hop | The band's energies in the larger box (eV) | Forward and back there (eV) | In the first box (eV) |
| --- | --- | --- | --- |
| 5 | 0.000, 0.063, 0.007, -0.184, -0.043, 0.467, 0.208, -0.105, -0.087 | 0.467, 0.554 | 0.563, 0.532 |
| 18 | 0.000, 0.278, 1.158, 0.907, 0.725, 0.374, 0.795, 0.325, 0.467 | 1.158, 0.691 | 1.166, 0.655 |
| 19 | 0.000, 0.076, 0.061, 0.008, 0.946, 0.488, 0.406, 0.395, -0.181 | 0.946, 1.127 | 0.978, 1.208 |

In hop 5 the difference between the ends, or the band's dip below its start, changes by over 0.1 eV, so the vacancy relaxed differently in the larger box.

An O vacancy crosses the crystal along [1 0 0] over 0.97 ± 0.15 eV, within the (0 0 1) planes over 1.17 ± 0.04 eV and in all three directions over 1.38 ± 0.08 eV. The error is the change in the limiting hop's own barrier in a larger box,
  though a way in more directions may need an earlier row's hop too, and share its error. It leaves out any change in that hop's height above the lowest vacancy, and the potential's own error. Of the 24 bands, 6 did not converge and are left out, so an easier way may exist.

With no vacancies put in, no diffusion of O through the framework was resolved in 40 ps at up to 1225 K.

### Diffusion of Cu with vacancies

A perfect crystal this small has no vacancies, so 1 of its 72 Cu ions was taken out, at random, and the cell was given a charge of -1. That stands for a doped sample whose dopants don't trap the vacancies. Each run had the lattice of the perfect crystal at its temperature, settled for 10 ps and was followed for 120 ps. D is a sixth of the slope of the mean squared displacement, between a tenth and four tenths of the run, with an error from resampling the ions. A hop is a move of over 1.8 Å in 2 ps. A run counts if under a tenth of the other atoms ended over 2 Å from where they began, and either D is over three times its error with ten ions beyond 2 Å, or over twice its error with five beyond 6 Å.

| Time (ps) | 880 K (Å²) | 970 K (Å²) | 1050 K (Å²) | 1140 K (Å²) | 1220 K (Å²) |
| --- | --- | --- | --- | --- | --- |
| 0.1 | 0.215 | 0.241 | 0.258 | 0.283 | 0.298 |
| 0.2 | 0.371 | 0.419 | 0.459 | 0.511 | 0.543 |
| 0.3 | 0.350 | 0.403 | 0.450 | 0.516 | 0.554 |
| 0.6 | 0.336 | 0.394 | 0.446 | 0.520 | 0.557 |
| 1.1 | 0.313 | 0.365 | 0.421 | 0.529 | 0.564 |
| 2.0 | 0.333 | 0.389 | 0.445 | 0.565 | 0.610 |
| 3.6 | 0.336 | 0.392 | 0.452 | 0.584 | 0.643 |
| 6.6 | 0.338 | 0.401 | 0.461 | 0.628 | 0.690 |
| 12.0 | 0.346 | 0.413 | 0.468 | 0.692 | 0.790 |
| 18.0 | 0.350 | 0.412 | 0.461 | 0.745 | 0.903 |
| 24.0 | 0.352 | 0.405 | 0.475 | 0.753 | 0.994 |
| 30.0 | 0.379 | 0.427 | 0.473 | 0.788 | 1.108 |
| 36.0 | 0.355 | 0.421 | 0.504 | 0.844 | 1.228 |
| 42.0 | 0.355 | 0.399 | 0.499 | 0.834 | 1.339 |
| 48.0 | 0.353 | 0.434 | 0.486 | 0.853 | 1.402 |

| T (K) | Hops | Ions beyond 2 Å | Beyond 6 Å | Other atoms moved (%) | D (cm²/s) |
| --- | --- | --- | --- | --- | --- |
| 880 | 2 | 1 | 0 | 0 | not resolved |
| 970 | 1 | 1 | 0 | 0 | not resolved |
| 1050 | 3 | 0 | 0 | 0 | not resolved |
| 1140 | 10 | 7 | 0 | 0 | not resolved |
| 1220 | 15 | 10 | 0 | 1 | not resolved |

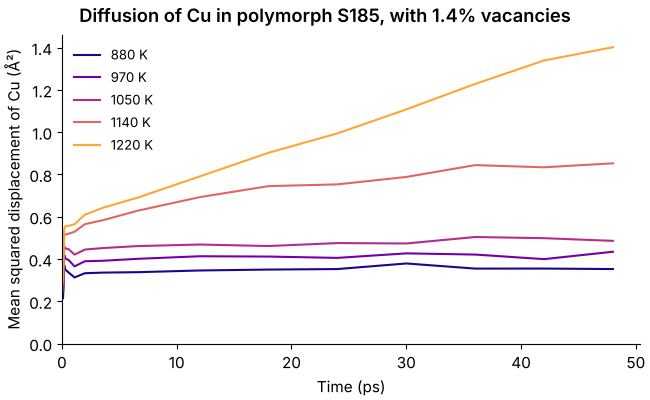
The mean squared displacement of Cu in polymorph S185 with 1.4% of its sites empty.

With 1 vacancy on 72 Cu sites (1.4%), no run gave a diffusion coefficient. At 880, 970, 1050, 1140 and 1220 K too little motion was seen in 120 ps. The number of vacancies was chosen and not calculated, and an undoped crystal would usually have far fewer and conduct less.

The bands of polymorph S185 start from the undistorted cell, and after molecular dynamics at 300 K the crystal relaxes to a form 4.1 meV per atom below its undistorted cell, in which the barriers may differ.

